# Simulated properties of SrSn3PbTe9, polymorph F1 (part 2 of 2)

The nominal charges in SrSn3PbTe9 are Sr +2, Sn +4, Pb +4 and Te -2. A structure search gave the polymorphs and their orderings their names. “The learned potential” is the interatomic potential of that search. PET-MAD and PET-OMat are open learned potentials, and are named wherever they're used. Our DFT code, like VASP, is a plane-wave DFT code. These logs supplement a report on the compound, whose other calculations supply the inputs that aren't derived here.

S7, an ordered state of polymorph F1, as relaxed in r²SCAN+rVV10 with no U, in fractional coordinates:
P1; a 4.474, b 13.562, c 23.084, α 78.8, β 89.1, γ 90.0
Sr 0.847 0.773 0.455
Sr 0.848 0.104 0.455
Sr 0.859 0.438 0.458
Sn 0.797 0.240 0.050
Sn 0.823 0.999 0.765
Sn 0.298 0.120 0.907
Sn 0.800 0.571 0.049
Sn 0.303 0.452 0.910
Sn 0.799 0.903 0.048
Sn 0.821 0.670 0.767
Sn 0.303 0.785 0.909
Sn 0.195 0.025 0.192
Te 0.320 0.165 0.765
Te 0.757 0.196 0.179
Te 0.351 0.594 0.494
Te 0.809 0.290 0.905
Te 0.909 0.980 0.331
Te 0.355 0.882 0.621
Te 0.300 0.409 0.046
Te 0.791 0.717 0.621
Te 0.335 0.813 0.336
Te 0.323 0.510 0.764
Te 0.758 0.530 0.178
Te 0.346 0.926 0.494
Te 0.810 0.624 0.903
Te 0.828 0.313 0.339
Te 0.290 0.217 0.619
Te 0.300 0.741 0.045
Te 0.860 0.052 0.621
Te 0.337 0.143 0.337
Te 0.324 0.837 0.764
Te 0.757 0.864 0.177
Te 0.350 0.258 0.494
Te 0.810 0.957 0.903
Te 0.831 0.642 0.338
Te 0.361 0.554 0.621
Te 0.296 0.074 0.048
Te 0.857 0.383 0.619
Te 0.395 0.477 0.339
Pb 0.199 0.351 0.212
Pb 0.820 0.336 0.764
Pb 0.200 0.686 0.211
Sr has 9 Te at 3.27–3.76 Å; Sn has 6 Te at 2.91–3.39 Å; Pb has 6 Te at 3.10–3.71 Å (uncounted ones from 3.77); Te–Te contacts of 2.85–2.97 Å.
By those neighbours, the Sr polyhedra share corners and faces with one another and form sheets; the Sn polyhedra share corners and edges with one another and form sheets; the Pb polyhedra share corners and edges with one another and form chains. All the bonds between cations and anions together form isolated groups and a three-dimensional network.

A calculation below may use another cell or other axes, or relax the structure again.

## Core-level photoemission of SrSn3PbTe9, polymorph F1

A core electron's binding energy is the cost of taking it out, and has two parts. The first is the depth of its level in the ground state, which follows the electrostatic potential at the atom. The second is the energy that the other electrons gain as they screen the hole. The second's change between crystals can outweigh the first's, so both are calculated. What the hole adds to the depth is E(hole) − E(ground) + the level in that supercell + the images' correction, or in a metal less the Fermi level in place of that correction. Softer PAW files move the zero of all levels, so a supercell's level differs from that in the crystal's own cell.

The depths come from the crystal's own cell, in r²SCAN at a cutoff of 500 eV, on the structure that r²SCAN+rVV10 relaxed. They are repeated in LAK, a meta-GGA of another design, for an error bar. A level includes exchange and correlation, and feels the potential over its own shell, so its shifts differ from shell to shell, and from those of the electrostatic potential at the core. The holes are made one at a time in supercells, in the same functional at 450 eV with the atoms held, and with softer PAW files for the atoms that only screen. They are made on sites that are picked to differ in depth and in neighbours, and each other site takes the screening of the one that is most like it in both.

Every energy with a hole holds a constant of that atom's PAW file, so the sums below aren't binding energies, and only their differences between crystals or sites have meaning. Each crystal's energies are counted from its own valence top, or from its Fermi level if it has no gap. A spectrometer counts from the Fermi level, whose place in a gap depends on the sample, so a measurement would shift all of one insulator's lines together, and their spacings are the safer test. Spin–orbit partners, multiplets and satellites aren't calculated.

Ordering of polymorph F1: S7, P1, 42 atoms, standing for orderings with 100% of the polymorph's weight at 300 K. Taken as metals: SrSn3PbTe9.

For reference, Te, SnTe, SnTe2Pb and SrTe are relaxed in the same way and put through the same calculation. They made up the lowest mixture of competing phases at 0 K in the learned potential of the structure search. DFT may favour another mixture, so a sample that split could hold other phases, with other spectra.

### SrSn3PbTe9, polymorph F1, ordering S7

Within 0.02 Å its space group is P1, and its cell of 42 atoms has these vectors in Å, which fix x, y and z: a₁ = (4.4741, -0.0016, -0.0028); a₂ = (0.0156, 13.5622, 0.0339); a₃ = (0.3587, 4.4454, 22.6489). Each atom's number in VASP's tables for this cell (a supercell has its own), its site and its fractional coordinates are:

```
  1 Sr1   0.84738 0.77319 0.45459
  2 Sr2   0.84816 0.10396 0.45520
  3 Sr3   0.85929 0.43841 0.45848
  4 Sn1   0.79719 0.23965 0.04953
  5 Sn2   0.82328 0.99910 0.76525
  6 Sn3   0.29802 0.11992 0.90709
  7 Sn4   0.79993 0.57124 0.04915
  8 Sn5   0.30264 0.45163 0.90994
  9 Sn6   0.79929 0.90342 0.04815
 10 Sn7   0.82053 0.66996 0.76683
 11 Sn8   0.30250 0.78541 0.90933
 12 Sn9   0.19501 0.02502 0.19199
 13 Te1   0.31959 0.16493 0.76521
 14 Te2   0.75680 0.19584 0.17863
 15 Te3   0.35054 0.59408 0.49411
 16 Te4   0.80932 0.28971 0.90488
 17 Te5   0.90856 0.97981 0.33139
 18 Te6   0.35509 0.88190 0.62094
 19 Te7   0.29968 0.40886 0.04591
 20 Te8   0.79104 0.71723 0.62064
 21 Te9   0.33502 0.81313 0.33637
 22 Te10  0.32348 0.50980 0.76396
 23 Te11  0.75751 0.52993 0.17764
 24 Te12  0.34629 0.92568 0.49417
 25 Te13  0.80956 0.62365 0.90318
 26 Te14  0.82806 0.31282 0.33868
 27 Te15  0.28977 0.21655 0.61948
 28 Te16  0.30046 0.74142 0.04539
 29 Te17  0.85966 0.05209 0.62099
 30 Te18  0.33670 0.14272 0.33714
 31 Te19  0.32448 0.83740 0.76371
 32 Te20  0.75749 0.86423 0.17712
 33 Te21  0.34979 0.25790 0.49400
 34 Te22  0.80961 0.95745 0.90291
 35 Te23  0.83099 0.64184 0.33778
 36 Te24  0.36109 0.55352 0.62057
 37 Te25  0.29621 0.07438 0.04782
 38 Te26  0.85701 0.38261 0.61913
 39 Te27  0.39466 0.47710 0.33874
 40 Pb1   0.19896 0.35066 0.21184
 41 Pb2   0.82037 0.33588 0.76402
 42 Pb3   0.19952 0.68617 0.21082
```

| Site | Atoms in the cell | Neighbours (within 1.2 times either atom's nearest, as they are or scaled by covalent radii, with no atom but hydrogen between; a cation among anions lists only those) |
| --- | --- | --- |
| Sr1 | 1 | 9 Te at 3.28–3.76 Å |
| Sr2 | 1 | 9 Te at 3.29–3.75 Å |
| Sr3 | 1 | 9 Te at 3.27–3.64 Å |
| Sn1 | 1 | 6 Te at 2.93–3.27 Å |
| Sn2 | 1 | 6 Te at 3.12–3.27 Å |
| Sn3 | 1 | 6 Te at 3.12–3.24 Å |
| Sn4 | 1 | 6 Te at 2.91–3.30 Å |
| Sn5 | 1 | 6 Te at 3.08–3.31 Å |
| Sn6 | 1 | 6 Te at 2.92–3.29 Å |
| Sn7 | 1 | 6 Te at 3.09–3.31 Å |
| Sn8 | 1 | 6 Te at 3.08–3.30 Å |
| Sn9 | 1 | 6 Te at 3.00–3.39 Å |
| Te1 | 1 | 3 Sn at 3.16–3.21 Å; 2 Pb at 3.21–3.22 Å; 1 Te at 3.30 Å |
| Te2 | 1 | 2 Sn at 2.93–3.01 Å; 2 Pb at 3.10–3.43 Å; 1 Sn at 3.39 Å |
| Te3 | 1 | 1 Te at 2.86 Å; 4 Sr at 3.27–3.31 Å |
| Te4 | 1 | 5 Sn at 3.13–3.27 Å; 1 Pb at 3.19 Å |
| Te5 | 1 | 2 Te at 2.94–2.95 Å; 1 Sn at 3.39 Å; 2 Te at 3.40–3.41 Å; 2 Sr at 3.59–3.60 Å |
| Te6 | 1 | 6 Te at 2.87–3.37 Å |
| Te7 | 1 | 5 Sn at 3.08–3.20 Å; 1 Pb at 3.78 Å |
| Te8 | 1 | 2 Te at 2.94–2.96 Å; 1 Sn at 3.31 Å; 2 Te at 3.37–3.38 Å; 1 Sr at 3.76 Å |
| Te9 | 1 | 4 Te at 2.94–3.41 Å; 2 Sr at 3.43–3.55 Å; 1 Pb at 3.71 Å |
| Te10 | 1 | 3 Sn at 3.12–3.31 Å; 2 Pb at 3.24–3.26 Å; 1 Te at 3.25 Å |
| Te11 | 1 | 1 Sn at 2.91 Å; 4 Pb at 3.11–3.46 Å |
| Te12 | 1 | 1 Te at 2.87 Å; 4 Sr at 3.29–3.30 Å |
| Te13 | 1 | 6 Sn at 3.09–3.30 Å |
| Te14 | 1 | 4 Te at 2.95–3.38 Å; 1 Pb at 3.30 Å; 2 Sr at 3.51–3.52 Å |
| Te15 | 1 | 6 Te at 2.85–3.39 Å |
| Te16 | 1 | 5 Sn at 3.08–3.21 Å; 1 Pb at 3.77 Å |
| Te17 | 1 | 4 Te at 2.94–3.38 Å; 1 Sn at 3.27 Å; 1 Sr at 3.75 Å |
| Te18 | 1 | 4 Te at 2.95–3.40 Å; 2 Sr at 3.43–3.54 Å; 1 Pb at 3.68 Å |
| Te19 | 1 | 5 Sn at 3.14–3.30 Å; 1 Te at 3.23 Å |
| Te20 | 1 | 2 Sn at 2.92–3.00 Å; 2 Pb at 3.11–3.45 Å; 1 Sn at 3.39 Å |
| Te21 | 1 | 1 Te at 2.85 Å; 4 Sr at 3.28–3.32 Å |
| Te22 | 1 | 6 Sn at 3.12–3.29 Å |
| Te23 | 1 | 4 Te at 2.96–3.37 Å; 1 Pb at 3.29 Å; 2 Sr at 3.51–3.52 Å |
| Te24 | 1 | 6 Te at 2.86–3.38 Å |
| Te25 | 1 | 6 Sn at 3.17–3.29 Å |
| Te26 | 1 | 4 Te at 2.97–3.39 Å; 1 Pb at 3.28 Å; 1 Sr at 3.64 Å |
| Te27 | 1 | 2 Te at 2.95–2.96 Å; 2 Te at 3.37–3.38 Å; 2 Sr at 3.44–3.59 Å |
| Pb1 | 1 | 7 Te at 3.10–3.78 Å |
| Pb2 | 1 | 6 Te at 3.19–3.28 Å |
| Pb3 | 1 | 7 Te at 3.11–3.77 Å |

The ground state in r²SCAN, on a 8×3×2 mesh, where the Fermi level is at 5.1939 eV. Its core levels, by atom, are:

```
       N       E                     dE             d eps       ncg     rms          rms(c)
DAV:  16    -0.115616759489E+04    0.42006E-05   -0.71205E-06  8704   0.367E-02
   1 F= -.11561676E+04 E0= -.11561386E+04  d E =-.579314E-01

the core state eigenenergies are
   1-  1s -16009.8464  2s  -2176.7000  2p  -1937.9004  3s   -336.1394  3p   -257.7901
       3d   -128.0456
   2-  1s -16009.8616  2s  -2176.7152  2p  -1937.9157  3s   -336.1548  3p   -257.8055
       3d   -128.0610
   3-  1s -16009.8648  2s  -2176.7184  2p  -1937.9189  3s   -336.1586  3p   -257.8093
       3d   -128.0647
   4-  1s -29116.0766  2s  -4412.7842  2p  -3966.5958  3s   -854.9627  3p   -707.9387
       3d   -481.6728  4s   -132.1628  4p    -87.2458
   5-  1s -29116.1519  2s  -4412.8592  2p  -3966.6709  3s   -855.0365  3p   -708.0125
       3d   -481.7466  4s   -132.2362  4p    -87.3197
   6-  1s -29116.2539  2s  -4412.9581  2p  -3966.7702  3s   -855.1331  3p   -708.1091
       3d   -481.8433  4s   -132.3283  4p    -87.4111
   7-  1s -29116.0957  2s  -4412.8026  2p  -3966.6142  3s   -854.9807  3p   -707.9567
       3d   -481.6908  4s   -132.1795  4p    -87.2622
   8-  1s -29116.2122  2s  -4412.9173  2p  -3966.7293  3s   -855.0928  3p   -708.0688
       3d   -481.8030  4s   -132.2885  4p    -87.3714
   9-  1s -29116.0914  2s  -4412.7983  2p  -3966.6099  3s   -854.9765  3p   -707.9525
       3d   -481.6866  4s   -132.1756  4p    -87.2584
  10-  1s -29116.1493  2s  -4412.8570  2p  -3966.6687  3s   -855.0344  3p   -708.0104
       3d   -481.7445  4s   -132.2341  4p    -87.3177
  11-  1s -29116.2138  2s  -4412.9194  2p  -3966.7314  3s   -855.0950  3p   -708.0710
       3d   -481.8052  4s   -132.2909  4p    -87.3738
  12-  1s -29116.1981  2s  -4412.9048  2p  -3966.7168  3s   -855.0798  3p   -708.0558
       3d   -481.7900  4s   -132.2773  4p    -87.3614
  13-  1s -31735.5283  2s  -4884.9194  2p  -4390.5420  3s   -975.5981  3p   -813.6986
       3d   -569.0844  4s   -162.7909  4p   -112.0765  4d    -37.5213
  14-  1s -31735.2499  2s  -4884.6507  2p  -4390.2720  3s   -975.3431  3p   -813.4436
       3d   -568.8282  4s   -162.5593  4p   -111.8475  4d    -37.3016
  15-  1s -31735.0263  2s  -4884.4407  2p  -4390.0603  3s   -975.1497  3p   -813.2501
       3d   -568.6335  4s   -162.3918  4p   -111.6824  4d    -37.1464
  16-  1s -31735.5238  2s  -4884.9150  2p  -4390.5375  3s   -975.5952  3p   -813.6956
       3d   -569.0813  4s   -162.7905  4p   -112.0762  4d    -37.5216
  17-  1s -31736.0979  2s  -4885.4747  2p  -4391.0989  3s   -976.1410  3p   -814.2415
       3d   -569.6278  4s   -163.3180  4p   -112.6025  4d    -38.0389
  18-  1s -31736.7890  2s  -4886.1455  2p  -4391.7720  3s   -976.7945  3p   -814.8951
       3d   -570.2821  4s   -163.9484  4p   -113.2311  4d    -38.6559
  19-  1s -31735.5540  2s  -4884.9422  2p  -4390.5651  3s   -975.6173  3p   -813.7178
       3d   -569.1040  4s   -162.8038  4p   -112.0886  4d    -37.5309
  20-  1s -31736.0737  2s  -4885.4526  2p  -4391.0767  3s   -976.1204  3p   -814.2209
       3d   -569.6071  4s   -163.2999  4p   -112.5848  4d    -38.0226
  21-  1s -31735.7867  2s  -4885.1701  2p  -4390.7936  3s   -975.8429  3p   -813.9434
       3d   -569.3292  4s   -163.0305  4p   -112.3162  4d    -37.7573
  22-  1s -31735.5084  2s  -4884.8997  2p  -4390.5222  3s   -975.5787  3p   -813.6792
       3d   -569.0650  4s   -162.7721  4p   -112.0577  4d    -37.5028
  23-  1s -31735.1813  2s  -4884.5832  2p  -4390.2044  3s   -975.2748  3p   -813.3753
       3d   -568.7601  4s   -162.4892  4p   -111.7771  4d    -37.2312
  24-  1s -31735.0123  2s  -4884.4266  2p  -4390.0461  3s   -975.1351  3p   -813.2354
       3d   -568.6189  4s   -162.3761  4p   -111.6665  4d    -37.1303
  25-  1s -31735.5941  2s  -4884.9833  2p  -4390.6060  3s   -975.6618  3p   -813.7623
       3d   -569.1481  4s   -162.8545  4p   -112.1399  4d    -37.5839
  26-  1s -31735.9811  2s  -4885.3636  2p  -4390.9871  3s   -976.0370  3p   -814.1375
       3d   -569.5232  4s   -163.2256  4p   -112.5113  4d    -37.9523
  27-  1s -31737.0130  2s  -4886.3670  2p  -4391.9937  3s   -977.0146  3p   -815.1152
       3d   -570.5023  4s   -164.1662  4p   -113.4485  4d    -38.8720
  28-  1s -31735.5570  2s  -4884.9452  2p  -4390.5681  3s   -975.6204  3p   -813.7209
       3d   -569.1070  4s   -162.8069  4p   -112.0917  4d    -37.5340
  29-  1s -31735.9271  2s  -4885.3067  2p  -4390.9308  3s   -975.9737  3p   -814.0742
       3d   -569.4606  4s   -163.1515  4p   -112.4362  4d    -37.8738
  30-  1s -31735.7873  2s  -4885.1710  2p  -4390.7944  3s   -975.8442  3p   -813.9447
       3d   -569.3305  4s   -163.0327  4p   -112.3185  4d    -37.7599
  31-  1s -31735.5871  2s  -4884.9759  2p  -4390.5987  3s   -975.6535  3p   -813.7540
       3d   -569.1398  4s   -162.8450  4p   -112.1305  4d    -37.5743
  32-  1s -31735.2626  2s  -4884.6631  2p  -4390.2844  3s   -975.3547  3p   -813.4551
       3d   -568.8398  4s   -162.5696  4p   -111.8576  4d    -37.3113
  33-  1s -31735.1326  2s  -4884.5464  2p  -4390.1660  3s   -975.2548  3p   -813.3551
       3d   -568.7386  4s   -162.4961  4p   -111.7866  4d    -37.2502
  34-  1s -31735.5833  2s  -4884.9726  2p  -4390.5952  3s   -975.6508  3p   -813.7513
       3d   -569.1371  4s   -162.8431  4p   -112.1285  4d    -37.5724
  35-  1s -31735.9761  2s  -4885.3582  2p  -4390.9818  3s   -976.0307  3p   -814.1312
       3d   -569.5170  4s   -163.2179  4p   -112.5035  4d    -37.9439
  36-  1s -31736.8111  2s  -4886.1672  2p  -4391.7937  3s   -976.8161  3p   -814.9167
       3d   -570.3037  4s   -163.9697  4p   -113.2524  4d    -38.6770
  37-  1s -31735.6075  2s  -4884.9929  2p  -4390.6161  3s   -975.6646  3p   -813.7651
       3d   -569.1515  4s   -162.8448  4p   -112.1288  4d    -37.5684
  38-  1s -31735.8436  2s  -4885.2259  2p  -4390.8496  3s   -975.8955  3p   -813.9960
       3d   -569.3822  4s   -163.0775  4p   -112.3626  4d    -37.8020
  39-  1s -31736.0359  2s  -4885.4180  2p  -4391.0415  3s   -976.0918  3p   -814.1923
       3d   -569.5779  4s   -163.2819  4p   -112.5679  4d    -38.0092
  40-  1s -88306.4900  2s -15831.7549  2p -13586.5291  3s  -3814.6912  3p  -3169.2512
       3d  -2513.1040  4s   -869.4036  4p   -656.8052  4d   -410.5775  4f   -138.7059
       5p    -83.2628  5p    -83.2628
  41-  1s -88306.2802  2s -15831.5500  2p -13586.3238  3s  -3814.4896  3p  -3169.0497
       3d  -2512.9023  4s   -869.2060  4p   -656.6081  4d   -410.3809  4f   -138.5098
       5p    -83.0734  5p    -83.0734
  42-  1s -88306.4862  2s -15831.7511  2p -13586.5253  3s  -3814.6874  3p  -3169.2474
       3d  -2513.1002  4s   -869.3998  4p   -656.8014  4d   -410.5737  4f   -138.7021
       5p    -83.2590  5p    -83.2590
```

The ground state in LAK, on a 8×3×2 mesh, where the Fermi level is at 5.5983 eV. Its core levels, by atom, are:

```
       N       E                     dE             d eps       ncg     rms          rms(c)
DAV:  23     0.127924401588E+04    0.92478E-06   -0.73272E-06  7888   0.481E-02
   1 F= 0.12792440E+04 E0= 0.12792715E+04  d E =-.549078E-01

the core state eigenenergies are
   1-  1s -16026.0522  2s  -2185.0371  2p  -1947.1470  3s   -339.8700  3p   -261.3071
       3d   -131.0748
   2-  1s -16026.0701  2s  -2185.0549  2p  -1947.1648  3s   -339.8879  3p   -261.3250
       3d   -131.0928
   3-  1s -16026.0775  2s  -2185.0622  2p  -1947.1721  3s   -339.8955  3p   -261.3326
       3d   -131.1003
   4-  1s -29137.7268  2s  -4424.5871  2p  -3979.4315  3s   -859.2856  3p   -712.3473
       3d   -486.5669  4s   -133.8470  4p    -88.8220
   5-  1s -29137.8071  2s  -4424.6663  2p  -3979.5111  3s   -859.3607  3p   -712.4224
       3d   -486.6423  4s   -133.9146  4p    -88.8893
   6-  1s -29137.9178  2s  -4424.7733  2p  -3979.6185  3s   -859.4632  3p   -712.5249
       3d   -486.7452  4s   -134.0088  4p    -88.9824
   7-  1s -29137.7457  2s  -4424.6054  2p  -3979.4498  3s   -859.3040  3p   -712.3657
       3d   -486.5853  4s   -133.8655  4p    -88.8402
   8-  1s -29137.8738  2s  -4424.7307  2p  -3979.5757  3s   -859.4225  3p   -712.4842
       3d   -486.7044  4s   -133.9717  4p    -88.9457
   9-  1s -29137.7428  2s  -4424.6023  2p  -3979.4468  3s   -859.3006  3p   -712.3623
       3d   -486.5819  4s   -133.8616  4p    -88.8363
  10-  1s -29137.8036  2s  -4424.6634  2p  -3979.5081  3s   -859.3585  3p   -712.4202
       3d   -486.6401  4s   -133.9137  4p    -88.8885
  11-  1s -29137.8753  2s  -4424.7328  2p  -3979.5777  3s   -859.4246  3p   -712.4863
       3d   -486.7065  4s   -133.9738  4p    -88.9479
  12-  1s -29137.9107  2s  -4424.7698  2p  -3979.6149  3s   -859.4613  3p   -712.5230
       3d   -486.7430  4s   -134.0102  4p    -88.9868
  13-  1s -31758.8522  2s  -4897.9382  2p  -4404.6382  3s   -980.5763  3p   -818.8119
       3d   -574.8416  4s   -165.0861  4p   -114.2776  4d    -39.2257
  14-  1s -31758.5899  2s  -4897.6847  2p  -4404.3836  3s   -980.3350  3p   -818.5705
       3d   -574.5992  4s   -164.8658  4p   -114.0592  4d    -39.0148
  15-  1s -31758.4066  2s  -4897.5076  2p  -4404.2057  3s   -980.1641  3p   -818.3997
       3d   -574.4282  4s   -164.7032  4p   -113.8957  4d    -38.8554
  16-  1s -31758.8558  2s  -4897.9413  2p  -4404.6412  3s   -980.5800  3p   -818.8156
       3d   -574.8452  4s   -165.0909  4p   -114.2822  4d    -39.2295
  17-  1s -31759.4241  2s  -4898.4954  2p  -4405.1969  3s   -981.1203  3p   -819.3559
       3d   -575.3862  4s   -165.6104  4p   -114.8009  4d    -39.7398
  18-  1s -31760.0782  2s  -4899.1320  2p  -4405.8352  3s   -981.7442  3p   -819.9798
       3d   -576.0104  4s   -166.2167  4p   -115.4070  4d    -40.3375
  19-  1s -31758.9015  2s  -4897.9838  2p  -4404.6842  3s   -980.6171  3p   -818.8527
       3d   -574.8828  4s   -165.1181  4p   -114.3084  4d    -39.2522
  20-  1s -31759.3915  2s  -4898.4654  2p  -4405.1667  3s   -981.0927  3p   -819.3283
       3d   -575.3584  4s   -165.5874  4p   -114.7786  4d    -39.7203
  21-  1s -31759.1074  2s  -4898.1840  2p  -4404.8850  3s   -980.8138  3p   -819.0493
       3d   -575.0793  4s   -165.3121  4p   -114.5035  4d    -39.4480
  22-  1s -31758.8277  2s  -4897.9142  2p  -4404.6142  3s   -980.5529  3p   -818.7885
       3d   -574.8182  4s   -165.0639  4p   -114.2555  4d    -39.2041
  23-  1s -31758.5132  2s  -4897.6093  2p  -4404.3081  3s   -980.2592  3p   -818.4948
       3d   -574.5237  4s   -164.7891  4p   -113.9823  4d    -38.9387
  24-  1s -31758.3917  2s  -4897.4925  2p  -4404.1907  3s   -980.1483  3p   -818.3839
       3d   -574.4125  4s   -164.6861  4p   -113.8784  4d    -38.8377
  25-  1s -31758.9440  2s  -4898.0271  2p  -4404.7273  3s   -980.6636  3p   -818.8992
       3d   -574.9290  4s   -165.1707  4p   -114.3616  4d    -39.3066
  26-  1s -31759.3100  2s  -4898.3864  2p  -4405.0873  3s   -981.0178  3p   -819.2534
       3d   -575.2832  4s   -165.5190  4p   -114.7106  4d    -39.6548
  27-  1s -31760.3199  2s  -4899.3719  2p  -4406.0752  3s   -981.9834  3p   -820.2189
       3d   -576.2495  4s   -166.4545  4p   -115.6444  4d    -40.5726
  28-  1s -31758.9028  2s  -4897.9852  2p  -4404.6856  3s   -980.6186  3p   -818.8542
       3d   -574.8844  4s   -165.1200  4p   -114.3103  4d    -39.2543
  29-  1s -31759.2411  2s  -4898.3152  2p  -4405.0166  3s   -980.9412  3p   -819.1768
       3d   -575.2070  4s   -165.4332  4p   -114.6243  4d    -39.5665
  30-  1s -31759.1067  2s  -4898.1836  2p  -4404.8845  3s   -980.8139  3p   -819.0495
       3d   -575.0794  4s   -165.3132  4p   -114.5047  4d    -39.4496
  31-  1s -31758.9181  2s  -4898.0018  2p  -4404.7019  3s   -980.6386  3p   -818.8742
       3d   -574.9039  4s   -165.1469  4p   -114.3384  4d    -39.2847
  32-  1s -31758.6066  2s  -4897.7009  2p  -4404.3999  3s   -980.3503  3p   -818.5859
       3d   -574.6147  4s   -164.8797  4p   -114.0729  4d    -39.0279
  33-  1s -31758.5188  2s  -4897.6193  2p  -4404.3174  3s   -980.2752  3p   -818.5107
       3d   -574.5393  4s   -164.8135  4p   -114.0060  4d    -38.9655
  34-  1s -31758.9304  2s  -4898.0136  2p  -4404.7138  3s   -980.6498  3p   -818.8854
       3d   -574.9152  4s   -165.1566  4p   -114.3475  4d    -39.2926
  35-  1s -31759.3037  2s  -4898.3797  2p  -4405.0807  3s   -981.0102  3p   -819.2457
       3d   -575.2756  4s   -165.5098  4p   -114.7013  4d    -39.6451
  36-  1s -31760.1059  2s  -4899.1595  2p  -4405.8627  3s   -981.7716  3p   -820.0072
       3d   -576.0377  4s   -166.2440  4p   -115.4343  4d    -40.3644
  37-  1s -31758.9497  2s  -4898.0297  2p  -4404.7304  3s   -980.6601  3p   -818.8957
       3d   -574.9261  4s   -165.1560  4p   -114.3456  4d    -39.2870
  38-  1s -31759.1505  2s  -4898.2271  2p  -4404.9282  3s   -980.8555  3p   -819.0910
       3d   -575.1212  4s   -165.3513  4p   -114.5426  4d    -39.4868
  39-  1s -31759.3611  2s  -4898.4373  2p  -4405.1382  3s   -981.0693  3p   -819.3049
       3d   -575.3346  4s   -165.5721  4p   -114.7639  4d    -39.7081
  40-  1s -88340.9662  2s -15853.9944  2p -13611.0073  3s  -3824.7449  3p  -3179.9019
       3d  -2525.0911  4s   -874.0931  4p   -661.4288  4d   -415.3140  4f   -142.9624
       5p    -84.6659  5p    -84.6659
  41-  1s -88340.7277  2s -15853.7620  2p -13610.7745  3s  -3824.5154  3p  -3179.6724
       3d  -2524.8616  4s   -873.8673  4p   -661.2036  4d   -415.0892  4f   -142.7382
       5p    -84.4553  5p    -84.4553
  42-  1s -88340.9627  2s -15853.9909  2p -13611.0038  3s  -3824.7414  3p  -3179.8984
       3d  -2525.0876  4s   -874.0895  4p   -661.4253  4d   -415.3104  4f   -142.9588
       5p    -84.6621  5p    -84.6621
```

A level's depth is the Fermi level less its own energy:

| Site | Shell | Depth in r²SCAN (eV) | Depth in LAK (eV) |
| --- | --- | --- | --- |
| Sr1 | 3d | 133.239 | 136.673 |
| Sr2 | 3d | 133.255 | 136.691 |
| Sr3 | 3d | 133.259 | 136.699 |
| Sn1 | 3d | 486.867 | 492.165 |
| Sn2 | 3d | 486.940 | 492.241 |
| Sn3 | 3d | 487.037 | 492.343 |
| Sn4 | 3d | 486.885 | 492.184 |
| Sn5 | 3d | 486.997 | 492.303 |
| Sn6 | 3d | 486.880 | 492.180 |
| Sn7 | 3d | 486.938 | 492.238 |
| Sn8 | 3d | 486.999 | 492.305 |
| Sn9 | 3d | 486.984 | 492.341 |
| Te1 | 3d | 574.278 | 580.440 |
| Te2 | 3d | 574.022 | 580.197 |
| Te3 | 3d | 573.827 | 580.026 |
| Te4 | 3d | 574.275 | 580.443 |
| Te5 | 3d | 574.822 | 580.984 |
| Te6 | 3d | 575.476 | 581.609 |
| Te7 | 3d | 574.298 | 580.481 |
| Te8 | 3d | 574.801 | 580.957 |
| Te9 | 3d | 574.523 | 580.678 |
| Te10 | 3d | 574.259 | 580.416 |
| Te11 | 3d | 573.954 | 580.122 |
| Te12 | 3d | 573.813 | 580.011 |
| Te13 | 3d | 574.342 | 580.527 |
| Te14 | 3d | 574.717 | 580.881 |
| Te15 | 3d | 575.696 | 581.848 |
| Te16 | 3d | 574.301 | 580.483 |
| Te17 | 3d | 574.654 | 580.805 |
| Te18 | 3d | 574.524 | 580.678 |
| Te19 | 3d | 574.334 | 580.502 |
| Te20 | 3d | 574.034 | 580.213 |
| Te21 | 3d | 573.932 | 580.138 |
| Te22 | 3d | 574.331 | 580.513 |
| Te23 | 3d | 574.711 | 580.874 |
| Te24 | 3d | 575.498 | 581.636 |
| Te25 | 3d | 574.345 | 580.524 |
| Te26 | 3d | 574.576 | 580.719 |
| Te27 | 3d | 574.772 | 580.933 |
| Pb1 | 4f | 143.900 | 148.561 |
| Pb2 | 4f | 143.704 | 148.336 |
| Pb3 | 4f | 143.896 | 148.557 |

Its holes are made in a supercell of 126 atoms, in which a hole's images lie at least 13.4 Å away. It has no gap, so the electron stays in the cell, at the Fermi level.

A hole in Sr2's 3d shell, on a 3×3×2 mesh. The settings with the hole are below, and then the last cycles without it and with it.

```
ENCUT = 450
LREAL = Auto
NBANDS = 417
ISMEAR = 0
SIGMA = 0.1
METAGGA = R2SCAN
ICORELEVEL = 2
CLNT = 1
CLN = 3
CLL = 2
CLZ = 1
NELECT = 721.0

       N       E                     dE             d eps       ncg     rms          rms(c)
DAV:   8    -0.343228823505E+04   -0.31952E-03   -0.85945E-03  8880   0.938E-02    0.252E-01
DAV:   9    -0.343228830227E+04   -0.67226E-04   -0.92541E-04  9435   0.441E-02
   1 F= -.34322883E+04 E0= -.34322183E+04  d E =-.140056E+00
the core state eigenenergies are
   1-  1s -16009.9350  2s  -2176.7873  2p  -1937.9879  3s   -336.2246  3p   -257.8753
       3d   -128.1307

       N       E                     dE             d eps       ncg     rms          rms(c)
DAV:  12    -0.355393983897E+04   -0.40230E-03   -0.18285E-03 10425   0.553E-02    0.377E-01
DAV:  13    -0.355393983928E+04   -0.31356E-06   -0.27621E-04  6375   0.193E-02
   1 F= -.35539398E+04 E0= -.35538781E+04  d E =-.123557E+00
```

VASP's list of core levels for the supercell without the hole has it at -128.1307 eV, and that run has its Fermi level at 5.0968 eV. So the hole adds (-3553.878) − (-3432.218) + (-128.131) − (5.097) = -254.887 eV to the level's depth.

A hole in Sn2's 3d shell, on a 3×3×2 mesh. The settings with the hole are below, and then the last cycles without it and with it.

```
ENCUT = 450
LREAL = Auto
NBANDS = 422
ISMEAR = 0
SIGMA = 0.1
NELECT = 731.0
METAGGA = R2SCAN
ICORELEVEL = 2
CLNT = 2
CLN = 3
CLL = 2
CLZ = 1

       N       E                     dE             d eps       ncg     rms          rms(c)
DAV:  10    -0.342757363985E+04    0.88342E-04   -0.23571E-03 10875   0.833E-02    0.108E-01
DAV:  11    -0.342757359102E+04    0.48833E-04   -0.51475E-04  8595   0.397E-02
   1 F= -.34275736E+04 E0= -.34275033E+04  d E =-.140538E+00
the core state eigenenergies are
  10-  1s -29116.2890  2s  -4412.9954  2p  -3966.8073  3s   -855.1721  3p   -708.1481
       3d   -481.8823  4s   -132.3706  4p    -87.4541

       N       E                     dE             d eps       ncg     rms          rms(c)
DAV:  12    -0.367521120050E+04    0.11442E-02   -0.33688E-03 12840   0.166E-01    0.295E-01
DAV:  13    -0.367521125864E+04   -0.58145E-04   -0.43038E-04  8340   0.252E-02
   1 F= -.36752113E+04 E0= -.36751454E+04  d E =-.131817E+00
```

VASP's list of core levels for the supercell without the hole has it at -481.8823 eV, and that run has its Fermi level at 5.0869 eV. So the hole adds (-3675.145) − (-3427.503) + (-481.882) − (5.087) = -734.611 eV to the level's depth.

A hole in Te9's 3d shell, on a 3×3×2 mesh. The settings with the hole are below, and then the last cycles without it and with it.

```
ENCUT = 450
LREAL = Auto
NBANDS = 417
ISMEAR = 0
SIGMA = 0.1
METAGGA = R2SCAN
ICORELEVEL = 2
CLNT = 3
CLN = 3
CLL = 2
CLZ = 1
NELECT = 721.0

       N       E                     dE             d eps       ncg     rms          rms(c)
DAV:   9    -0.342758379674E+04   -0.41585E-03   -0.35698E-03  9360   0.726E-02    0.223E-01
DAV:  10    -0.342758367365E+04    0.12309E-03   -0.68017E-04  8220   0.359E-02
   1 F= -.34275837E+04 E0= -.34275136E+04  d E =-.140220E+00
the core state eigenenergies are
  37-  1s -31735.8183  2s  -4885.2020  2p  -4390.8255  3s   -975.8753  3p   -813.9758
       3d   -569.3616  4s   -163.0639  4p   -112.3497  4d    -37.7912

       N       E                     dE             d eps       ncg     rms          rms(c)
DAV:  12    -0.339279326795E+04   -0.12099E-03   -0.16168E-03  9375   0.577E-02    0.776E-02
DAV:  13    -0.339279330400E+04   -0.36058E-04   -0.26713E-04  6255   0.241E-02
   1 F= -.33927933E+04 E0= -.33927244E+04  d E =-.137708E+00
```

VASP's list of core levels for the supercell without the hole has it at -569.3616 eV, and that run has its Fermi level at 5.0844 eV. So the hole adds (-3392.724) − (-3427.514) + (-569.362) − (5.084) = -539.657 eV to the level's depth.

A hole in Te11's 3d shell, on a 3×3×2 mesh. The settings with the hole are below, and then the last cycles without it and with it.

```
ENCUT = 450
LREAL = Auto
NBANDS = 417
ISMEAR = 0
SIGMA = 0.1
METAGGA = R2SCAN
ICORELEVEL = 2
CLNT = 3
CLN = 3
CLL = 2
CLZ = 1
NELECT = 721.0

       N       E                     dE             d eps       ncg     rms          rms(c)
DAV:   9    -0.342758168238E+04    0.38869E-04   -0.37635E-03  9015   0.687E-02    0.224E-01
DAV:  10    -0.342758162087E+04    0.61503E-04   -0.90980E-04  9840   0.364E-02
   1 F= -.34275816E+04 E0= -.34275113E+04  d E =-.140559E+00
the core state eigenenergies are
  37-  1s -31735.2834  2s  -4884.6854  2p  -4390.3066  3s   -975.3769  3p   -813.4773
       3d   -568.8621  4s   -162.5909  4p   -111.8789  4d    -37.3331

       N       E                     dE             d eps       ncg     rms          rms(c)
DAV:  12    -0.339306348418E+04    0.42278E-03   -0.33463E-03 10140   0.911E-02    0.337E-01
DAV:  13    -0.339306351682E+04   -0.32638E-04   -0.10292E-03  9795   0.396E-02
   1 F= -.33930635E+04 E0= -.33930050E+04  d E =-.116958E+00
```

VASP's list of core levels for the supercell without the hole has it at -568.8621 eV, and that run has its Fermi level at 5.0843 eV. So the hole adds (-3393.005) − (-3427.511) + (-568.862) − (5.084) = -539.440 eV to the level's depth.

A hole in Te12's 3d shell, on a 3×3×2 mesh. The settings with the hole are below, and then the last cycles without it and with it.

```
ENCUT = 450
LREAL = Auto
NBANDS = 417
ISMEAR = 0
SIGMA = 0.1
METAGGA = R2SCAN
ICORELEVEL = 2
CLNT = 3
CLN = 3
CLL = 2
CLZ = 1
NELECT = 721.0

       N       E                     dE             d eps       ncg     rms          rms(c)
DAV:  10    -0.342758109965E+04    0.50849E-04   -0.14231E-03  9450   0.583E-02    0.142E-01
DAV:  11    -0.342758112088E+04   -0.21230E-04   -0.24610E-04  5430   0.217E-02
   1 F= -.34275811E+04 E0= -.34275111E+04  d E =-.140135E+00
the core state eigenenergies are
  37-  1s -31735.1216  2s  -4884.5350  2p  -4390.1547  3s   -975.2423  3p   -813.3427
       3d   -568.7263  4s   -162.4814  4p   -111.7716  4d    -37.2347

       N       E                     dE             d eps       ncg     rms          rms(c)
DAV:  13    -0.339302656967E+04    0.35485E-03   -0.65716E-03 10110   0.816E-02    0.246E-01
DAV:  14    -0.339302665822E+04   -0.88547E-04   -0.11487E-03  8775   0.366E-02
   1 F= -.33930267E+04 E0= -.33929658E+04  d E =-.121670E+00
```

VASP's list of core levels for the supercell without the hole has it at -568.7263 eV, and that run has its Fermi level at 5.0844 eV. So the hole adds (-3392.966) − (-3427.511) + (-568.726) − (5.084) = -539.265 eV to the level's depth.

A hole in Te13's 3d shell, on a 3×3×2 mesh. The settings with the hole are below, and then the last cycles without it and with it.

```
ENCUT = 450
LREAL = Auto
NBANDS = 417
ISMEAR = 0
SIGMA = 0.1
METAGGA = R2SCAN
ICORELEVEL = 2
CLNT = 3
CLN = 3
CLL = 2
CLZ = 1
NELECT = 721.0

       N       E                     dE             d eps       ncg     rms          rms(c)
DAV:  10    -0.342758350867E+04    0.49531E-04   -0.13974E-03  9300   0.607E-02    0.143E-01
DAV:  11    -0.342758353384E+04   -0.25163E-04   -0.28715E-04  5940   0.229E-02
   1 F= -.34275835E+04 E0= -.34275134E+04  d E =-.140257E+00
the core state eigenenergies are
  37-  1s -31735.7197  2s  -4885.1085  2p  -4390.7312  3s   -975.7862  3p   -813.8867
       3d   -569.2725  4s   -162.9775  4p   -112.2628  4d    -37.7063

       N       E                     dE             d eps       ncg     rms          rms(c)
DAV:  14    -0.339278295509E+04    0.19508E-03   -0.12694E-03  9300   0.408E-02    0.329E-01
DAV:  15    -0.339278294620E+04    0.88895E-05   -0.26403E-04  6345   0.168E-02
   1 F= -.33927829E+04 E0= -.33927182E+04  d E =-.129504E+00
```

VASP's list of core levels for the supercell without the hole has it at -569.2725 eV, and that run has its Fermi level at 5.0844 eV. So the hole adds (-3392.718) − (-3427.513) + (-569.273) − (5.084) = -539.562 eV to the level's depth.

A hole in Te15's 3d shell, on a 3×3×2 mesh. The settings with the hole are below, and then the last cycles without it and with it.

```
ENCUT = 450
LREAL = Auto
NBANDS = 417
ISMEAR = 0
SIGMA = 0.1
METAGGA = R2SCAN
ICORELEVEL = 2
CLNT = 3
CLN = 3
CLL = 2
CLZ = 1
NELECT = 721.0

       N       E                     dE             d eps       ncg     rms          rms(c)
DAV:  10    -0.342758702141E+04   -0.18819E-04   -0.13890E-03  9495   0.475E-02    0.168E-01
DAV:  11    -0.342758702877E+04   -0.73554E-05   -0.17085E-04  5070   0.171E-02
   1 F= -.34275870E+04 E0= -.34275169E+04  d E =-.140193E+00
the core state eigenenergies are
  37-  1s -31737.0761  2s  -4886.4313  2p  -4392.0578  3s   -977.0805  3p   -815.1811
       3d   -570.5680  4s   -164.2349  4p   -113.5177  4d    -38.9423

       N       E                     dE             d eps       ncg     rms          rms(c)
DAV:  12    -0.339170069403E+04   -0.42990E-03   -0.84625E-03  9735   0.927E-02    0.291E-01
DAV:  13    -0.339170078191E+04   -0.87883E-04   -0.81771E-04  8835   0.377E-02
   1 F= -.33917008E+04 E0= -.33916377E+04  d E =-.126181E+00
```

VASP's list of core levels for the supercell without the hole has it at -570.5680 eV, and that run has its Fermi level at 5.0843 eV. So the hole adds (-3391.638) − (-3427.517) + (-570.568) − (5.084) = -539.773 eV to the level's depth.

A hole in Pb2's 4f shell, on a 3×3×2 mesh. The settings with the hole are below, and then the last cycles without it and with it.

```
ENCUT = 450
LREAL = Auto
NBANDS = 423
ISMEAR = 0
SIGMA = 0.1
NELECT = 733.0
METAGGA = R2SCAN
ICORELEVEL = 2
CLNT = 4
CLN = 4
CLL = 3
CLZ = 1

       N       E                     dE             d eps       ncg     rms          rms(c)
DAV:  10    -0.342728836469E+04   -0.10712E-04   -0.13365E-03 11085   0.602E-02    0.997E-02
DAV:  11    -0.342728835503E+04    0.96590E-05   -0.31365E-04  6675   0.308E-02
   1 F= -.34272884E+04 E0= -.34272181E+04  d E =-.140524E+00
the core state eigenenergies are
 118-  1s -88306.3996  2s -15831.6718  2p -13586.4454  3s  -3814.6149  3p  -3169.1750
       3d  -2513.0272  4s   -869.3367  4p   -656.7393  4d   -410.5126  4f   -138.6419
       5p    -83.2128  5p    -83.2128

       N       E                     dE             d eps       ncg     rms          rms(c)
DAV:  12    -0.369605411094E+04    0.66007E-03   -0.18734E-03 10365   0.680E-02    0.240E-01
DAV:  13    -0.369605412193E+04   -0.10996E-04   -0.38011E-04  8295   0.233E-02
   1 F= -.36960541E+04 E0= -.36959892E+04  d E =-.129839E+00
```

VASP's list of core levels for the supercell without the hole has it at -138.6419 eV, and that run has its Fermi level at 5.0757 eV. So the hole adds (-3695.989) − (-3427.218) + (-138.642) − (5.076) = -412.489 eV to the level's depth.

A hole in Pb3's 4f shell, on a 3×3×2 mesh. The settings with the hole are below, and then the last cycles without it and with it.

```
ENCUT = 450
LREAL = Auto
NBANDS = 423
ISMEAR = 0
SIGMA = 0.1
NELECT = 733.0
METAGGA = R2SCAN
ICORELEVEL = 2
CLNT = 4
CLN = 4
CLL = 3
CLZ = 1

       N       E                     dE             d eps       ncg     rms          rms(c)
DAV:  10    -0.342729254543E+04   -0.68656E-04   -0.14296E-03 11145   0.604E-02    0.114E-01
DAV:  11    -0.342729250462E+04    0.40813E-04   -0.41091E-04  6945   0.349E-02
   1 F= -.34272925E+04 E0= -.34272222E+04  d E =-.140585E+00
the core state eigenenergies are
 118-  1s -88306.5729  2s -15831.8403  2p -13586.6143  3s  -3814.7801  3p  -3169.3402
       3d  -2513.1925  4s   -869.4978  4p   -656.9000  4d   -410.6727  4f   -138.8015
       5p    -83.3659  5p    -83.3659

       N       E                     dE             d eps       ncg     rms          rms(c)
DAV:  16    -0.369577583023E+04   -0.24650E-03   -0.17759E-03  9000   0.443E-02    0.308E-01
DAV:  17    -0.369577580541E+04    0.24814E-04   -0.46228E-05  6105   0.210E-02
   1 F= -.36957758E+04 E0= -.36957162E+04  d E =-.119161E+00
```

VASP's list of core levels for the supercell without the hole has it at -138.8015 eV, and that run has its Fermi level at 5.0757 eV. So the hole adds (-3695.716) − (-3427.222) + (-138.802) − (5.076) = -412.371 eV to the level's depth.

| Site | Depth (eV) | Hole taken from | What it adds (eV) | Sum (eV) |
| --- | --- | --- | --- | --- |
| Sr1 | 133.239 | Sr2 | -254.887 | -121.648 |
| Sr2 | 133.255 | Sr2 | -254.887 | -121.632 |
| Sr3 | 133.259 | Sr2 | -254.887 | -121.629 |
| Sn1 | 486.867 | Sn2 | -734.611 | -247.744 |
| Sn2 | 486.940 | Sn2 | -734.611 | -247.671 |
| Sn3 | 487.037 | Sn2 | -734.611 | -247.574 |
| Sn4 | 486.885 | Sn2 | -734.611 | -247.726 |
| Sn5 | 486.997 | Sn2 | -734.611 | -247.614 |
| Sn6 | 486.880 | Sn2 | -734.611 | -247.731 |
| Sn7 | 486.938 | Sn2 | -734.611 | -247.673 |
| Sn8 | 486.999 | Sn2 | -734.611 | -247.612 |
| Sn9 | 486.984 | Sn2 | -734.611 | -247.627 |
| Te1 | 574.278 | Te11 | -539.440 | 34.838 |
| Te2 | 574.022 | Te11 | -539.440 | 34.582 |
| Te3 | 573.827 | Te12 | -539.265 | 34.562 |
| Te4 | 574.275 | Te13 | -539.562 | 34.714 |
| Te5 | 574.822 | Te9 | -539.657 | 35.165 |
| Te6 | 575.476 | Te15 | -539.773 | 35.703 |
| Te7 | 574.298 | Te13 | -539.562 | 34.736 |
| Te8 | 574.801 | Te9 | -539.657 | 35.144 |
| Te9 | 574.523 | Te9 | -539.657 | 34.866 |
| Te10 | 574.259 | Te11 | -539.440 | 34.819 |
| Te11 | 573.954 | Te11 | -539.440 | 34.514 |
| Te12 | 573.813 | Te12 | -539.265 | 34.547 |
| Te13 | 574.342 | Te13 | -539.562 | 34.780 |
| Te14 | 574.717 | Te9 | -539.657 | 35.060 |
| Te15 | 575.696 | Te15 | -539.773 | 35.923 |
| Te16 | 574.301 | Te13 | -539.562 | 34.739 |
| Te17 | 574.654 | Te9 | -539.657 | 34.998 |
| Te18 | 574.524 | Te9 | -539.657 | 34.868 |
| Te19 | 574.334 | Te13 | -539.562 | 34.772 |
| Te20 | 574.034 | Te11 | -539.440 | 34.594 |
| Te21 | 573.932 | Te12 | -539.265 | 34.667 |
| Te22 | 574.331 | Te13 | -539.562 | 34.769 |
| Te23 | 574.711 | Te9 | -539.657 | 35.054 |
| Te24 | 575.498 | Te15 | -539.773 | 35.725 |
| Te25 | 574.345 | Te13 | -539.562 | 34.784 |
| Te26 | 574.576 | Te9 | -539.657 | 34.919 |
| Te27 | 574.772 | Te9 | -539.657 | 35.115 |
| Pb1 | 143.900 | Pb3 | -412.371 | -268.471 |
| Pb2 | 143.704 | Pb2 | -412.489 | -268.785 |
| Pb3 | 143.896 | Pb3 | -412.371 | -268.475 |

### Te, a competing phase

Within 0.02 Å its space group is P3221, and its cell of 3 atoms has these vectors in Å, which fix x, y and z: a₁ = (4.4850, 0.0000, 0.0000); a₂ = (-2.2425, 3.8841, 0.0000); a₃ = (0.0000, 0.0000, 5.9453). Each atom's number in VASP's tables for this cell (a supercell has its own), its site and its fractional coordinates are:

```
  1 Te1   0.00000 0.26439 0.33333
  2 Te1   0.26439 0.00000 0.66667
  3 Te1   0.73561 0.73561 0.00000
```

| Site | Atoms in the cell | Neighbours (within 1.2 times either atom's nearest, as they are or scaled by covalent radii, with no atom but hydrogen between; a cation among anions lists only those) |
| --- | --- | --- |
| Te1 | 3 | 2 Te at 2.85 Å |

The ground state in r²SCAN, on a 6×6×4 mesh, where the highest filled level is at 5.5637 and the lowest empty one at 5.9127 eV. Its core levels, by atom, are:

```
       N       E                     dE             d eps       ncg     rms          rms(c)
DAV:   6    -0.762693083987E+02    0.11839E-06   -0.90490E-07  1072   0.670E-03
   1 F= -.76269308E+02 E0= -.76269308E+02  d E =-.234175E-14

the core state eigenenergies are
   1-  1s -31735.9827  2s  -4885.3540  2p  -4390.9790  3s   -976.0140  3p   -814.1146
       3d   -569.5012  4s   -163.1827  4p   -112.4668  4d    -37.8996
   2-  1s -31735.9827  2s  -4885.3540  2p  -4390.9790  3s   -976.0140  3p   -814.1146
       3d   -569.5012  4s   -163.1827  4p   -112.4668  4d    -37.8996
   3-  1s -31735.9827  2s  -4885.3540  2p  -4390.9790  3s   -976.0140  3p   -814.1146
       3d   -569.5012  4s   -163.1827  4p   -112.4668  4d    -37.8996
```

The ground state in LAK, on a 6×6×4 mesh, where the highest filled level is at 5.9520 and the lowest empty one at 6.4047 eV. Its core levels, by atom, are:

```
       N       E                     dE             d eps       ncg     rms          rms(c)
DAV:   7     0.929318778644E+02   -0.44586E-06   -0.15094E-06   904   0.108E-02
   1 F= 0.92931878E+02 E0= 0.92931878E+02  d E =-.212878E-15

the core state eigenenergies are
   1-  1s -31759.2499  2s  -4898.3179  2p  -4405.0199  3s   -980.9398  3p   -819.1754
       3d   -575.2056  4s   -165.4264  4p   -114.6175  4d    -39.5574
   2-  1s -31759.2499  2s  -4898.3179  2p  -4405.0199  3s   -980.9398  3p   -819.1754
       3d   -575.2056  4s   -165.4264  4p   -114.6175  4d    -39.5574
   3-  1s -31759.2499  2s  -4898.3179  2p  -4405.0199  3s   -980.9398  3p   -819.1754
       3d   -575.2056  4s   -165.4264  4p   -114.6175  4d    -39.5574
```

A level's depth is the highest filled level less its own energy:

| Site | Shell | Depth in r²SCAN (eV) | Depth in LAK (eV) |
| --- | --- | --- | --- |
| Te1 | 3d | 575.065 | 581.158 |

Its holes are made in a supercell of 36 atoms, in which a hole's images lie at least 10.8 Å away. The electron leaves the cell, whose charge a uniform background cancels.

The charge's images are screened by the electrons' permittivity, which r²SCAN gives, for independent particles and at zero frequency, as:

```
  frequency dependent      REAL DIELECTRIC FUNCTION (independent particle, no local field effects) density-density
     E(ev)        X           Y           Z
  ------------------------------------------------
    0.000000   38.637443   38.637443   42.075329
```

Only the diagonal is shown and used.

With it, Ewald's sum for a point charge in this supercell gives 0.048 eV, which the images have taken off the hole's energy and is added back.

A hole in Te1's 3d shell, on a 2×2×2 mesh. The settings with the hole are below, and then the last cycles without it and with it.

```
ENCUT = 450
LREAL = Auto
NBANDS = 116
ISMEAR = 0
SIGMA = 0.03
METAGGA = R2SCAN
ICORELEVEL = 2
CLNT = 1
CLN = 3
CLL = 2
CLZ = 1
NELECT = 216.0

       N       E                     dE             d eps       ncg     rms          rms(c)
DAV:   5    -0.914723197541E+03    0.79344E-04   -0.13906E-03  2088   0.887E-02    0.209E-01
DAV:   6    -0.914723211294E+03   -0.13753E-04   -0.12610E-04  1504   0.288E-02
   1 F= -.91472321E+03 E0= -.91472321E+03  d E =-.112814E-15
the core state eigenenergies are
   1-  1s -31735.9787  2s  -4885.3499  2p  -4390.9749  3s   -976.0097  3p   -814.1103
       3d   -569.4969  4s   -163.1781  4p   -112.4621  4d    -37.8948

       N       E                     dE             d eps       ncg     rms          rms(c)
DAV:  12    -0.884873359832E+03    0.38514E-04   -0.47894E-04  2240   0.429E-02    0.986E-02
DAV:  13    -0.884873378105E+03   -0.18273E-04   -0.22165E-04  1952   0.393E-02
   1 F= -.88487338E+03 E0= -.88487338E+03  d E =-.923383E-15
```

VASP's list of core levels for the supercell without the hole has it at -569.4969 eV. So the hole adds (-884.873) − (-914.723) + (-569.497) + 0.048 = -539.599 eV to the level's depth.

| Site | Depth (eV) | Hole taken from | What it adds (eV) | Sum (eV) |
| --- | --- | --- | --- | --- |
| Te1 | 575.065 | Te1 | -539.599 | 35.466 |

### SnTe, a competing phase

Within 0.02 Å its space group is R3m, and its cell of 2 atoms has these vectors in Å, which fix x, y and z: a₁ = (-4.4742, 0.0000, 0.0000); a₂ = (2.2371, -3.8748, 0.0000); a₃ = (2.2371, 1.2916, 3.7388). Each atom's number in VASP's tables for this cell (a supercell has its own), its site and its fractional coordinates are:

```
  1 Sn1   0.99898 0.99949 0.99847
  2 Te1   0.04304 0.52152 0.56456
```

| Site | Atoms in the cell | Neighbours (within 1.2 times either atom's nearest, as they are or scaled by covalent radii, with no atom but hydrogen between; a cation among anions lists only those) |
| --- | --- | --- |
| Sn1 | 1 | 6 Te at 3.05–3.34 Å |
| Te1 | 1 | 6 Sn at 3.05–3.34 Å |

The ground state in r²SCAN, on a 7×6×6 mesh, where the highest filled level is at 5.4159 and the lowest empty one at 5.7864 eV. Its core levels, by atom, are:

```
       N       E                     dE             d eps       ncg     rms          rms(c)
DAV:  11    -0.507241638021E+02    0.30736E-07   -0.95421E-09  3136   0.366E-03
   1 F= -.50724164E+02 E0= -.50724164E+02  d E =-.271669E-16

the core state eigenenergies are
   1-  1s -29116.3097  2s  -4413.0220  2p  -3966.8335  3s   -855.1990  3p   -708.1750
       3d   -481.9094  4s   -132.3972  4p    -87.4809
   2-  1s -31735.7849  2s  -4885.1768  2p  -4390.7991  3s   -975.8592  3p   -813.9596
       3d   -569.3450  4s   -163.0587  4p   -112.3450  4d    -37.7917
```

The ground state in LAK, on a 7×6×6 mesh, where the highest filled level is at 5.8403 and the lowest empty one at 6.2685 eV. Its core levels, by atom, are:

```
       N       E                     dE             d eps       ncg     rms          rms(c)
DAV:  13     0.584781417545E+02    0.18850E-06   -0.71988E-09  2976   0.347E-03
   1 F= 0.58478142E+02 E0= 0.58478142E+02  d E =-.182740E-24

the core state eigenenergies are
   1-  1s -29137.9554  2s  -4424.8217  2p  -3979.6660  3s   -859.5199  3p   -712.5816
       3d   -486.8013  4s   -134.0793  4p    -89.0554
   2-  1s -31759.1358  2s  -4898.2216  2p  -4404.9214  3s   -980.8620  3p   -819.0976
       3d   -575.1270  4s   -165.3762  4p   -114.5678  4d    -39.5154
```

A level's depth is the highest filled level less its own energy:

| Site | Shell | Depth in r²SCAN (eV) | Depth in LAK (eV) |
| --- | --- | --- | --- |
| Sn1 | 3d | 487.325 | 492.642 |
| Te1 | 3d | 574.761 | 580.967 |

Its holes are made in a supercell of 26 atoms, in which a hole's images lie at least 10.0 Å away. The electron leaves the cell, whose charge a uniform background cancels.

The charge's images are screened by the electrons' permittivity, which r²SCAN gives, for independent particles and at zero frequency, as:

```
  frequency dependent      REAL DIELECTRIC FUNCTION (independent particle, no local field effects) density-density
     E(ev)        X           Y           Z
  ------------------------------------------------
    0.000000   35.655438   35.655438   35.660066
```

Only the diagonal is shown and used.

With it, Ewald's sum for a point charge in this supercell gives 0.062 eV, which the images have taken off the hole's energy and is added back.

A hole in Sn1's 3d shell, on a 3×3×3 mesh. The settings with the hole are below, and then the last cycles without it and with it.

```
ENCUT = 450
LREAL = Auto
NBANDS = 78
ISMEAR = 0
SIGMA = 0.03
NELECT = 140.0
METAGGA = R2SCAN
ICORELEVEL = 2
CLNT = 1
CLN = 3
CLL = 2
CLZ = 1

       N       E                     dE             d eps       ncg     rms          rms(c)
DAV:   7    -0.659170028201E+03    0.29472E-04   -0.21881E-05  1568   0.249E-02    0.108E-02
DAV:   8    -0.659170016906E+03    0.11295E-04   -0.77207E-06  1622   0.593E-02
   1 F= -.65917002E+03 E0= -.65917002E+03  d E =-.594839E-12
the core state eigenenergies are
   1-  1s -29116.4517  2s  -4413.1640  2p  -3966.9755  3s   -855.3409  3p   -708.3169
       3d   -482.0513  4s   -132.5391  4p    -87.6229

       N       E                     dE             d eps       ncg     rms          rms(c)
DAV:  15    -0.911711750374E+03   -0.16295E-03   -0.48691E-04  3322   0.131E-01    0.100E-01
DAV:  16    -0.911711750536E+03   -0.16204E-06   -0.66777E-05  1744   0.284E-02
   1 F= -.91171175E+03 E0= -.91171175E+03  d E =-.167110E-25
```

VASP's list of core levels for the supercell without the hole has it at -482.0513 eV. So the hole adds (-911.712) − (-659.170) + (-482.051) + 0.062 = -734.531 eV to the level's depth.

A hole in Te1's 3d shell, on a 3×3×3 mesh. The settings with the hole are below, and then the last cycles without it and with it.

```
ENCUT = 450
LREAL = Auto
NBANDS = 73
ISMEAR = 0
SIGMA = 0.03
METAGGA = R2SCAN
ICORELEVEL = 2
CLNT = 2
CLN = 3
CLL = 2
CLZ = 1
NELECT = 130.0

       N       E                     dE             d eps       ncg     rms          rms(c)
DAV:   6    -0.659176525537E+03   -0.22007E-04   -0.30850E-04  2604   0.412E-02    0.194E-02
DAV:   7    -0.659176524405E+03    0.11321E-05   -0.46859E-05  1365   0.176E-02
   1 F= -.65917652E+03 E0= -.65917652E+03  d E =-.586684E-17
the core state eigenenergies are
  14-  1s -31735.9365  2s  -4885.3279  2p  -4390.9503  3s   -976.0096  3p   -814.1101
       3d   -569.4956  4s   -163.2079  4p   -112.4940  4d    -37.9402

       N       E                     dE             d eps       ncg     rms          rms(c)
DAV:  15    -0.629203336302E+03    0.45258E-04   -0.24756E-04  2349   0.454E-02    0.428E-02
DAV:  16    -0.629203354827E+03   -0.18525E-04   -0.17304E-04  2120   0.300E-02
   1 F= -.62920335E+03 E0= -.62920335E+03  d E =-.813934E-19
```

VASP's list of core levels for the supercell without the hole has it at -569.4956 eV. So the hole adds (-629.203) − (-659.177) + (-569.496) + 0.062 = -539.461 eV to the level's depth.

| Site | Depth (eV) | Hole taken from | What it adds (eV) | Sum (eV) |
| --- | --- | --- | --- | --- |
| Sn1 | 487.325 | Sn1 | -734.531 | -247.206 |
| Te1 | 574.761 | Te1 | -539.461 | 35.300 |

### SnTe2Pb, a competing phase

Within 0.02 Å its space group is R-3m, and its cell of 4 atoms has these vectors in Å, which fix x, y and z: a₁ = (-4.5399, 0.0000, 0.0000); a₂ = (2.2700, -3.9317, 0.0000); a₃ = (2.2700, 1.3106, 7.4187). Each atom's number in VASP's tables for this cell (a supercell has its own), its site and its fractional coordinates are:

```
  1 Sn1   0.00000 0.50000 0.50000
  2 Te1   0.50513 0.75257 0.25770
  3 Te1   0.49487 0.24743 0.74230
  4 Pb1   0.00000 0.00000 0.00000
```

| Site | Atoms in the cell | Neighbours (within 1.2 times either atom's nearest, as they are or scaled by covalent radii, with no atom but hydrogen between; a cation among anions lists only those) |
| --- | --- | --- |
| Sn1 | 1 | 6 Te at 3.18 Å |
| Te1 | 2 | 3 Sn at 3.18 Å; 3 Pb at 3.24 Å |
| Pb1 | 1 | 6 Te at 3.24 Å |

The ground state in r²SCAN, on a 6×6×3 mesh, where the highest filled level is at 4.7452 and the lowest empty one at 5.3121 eV. Its core levels, by atom, are:

```
       N       E                     dE             d eps       ncg     rms          rms(c)
DAV:  11    -0.133183608052E+03   -0.74019E-06   -0.50782E-08  1024   0.704E-03
   1 F= -.13318361E+03 E0= -.13318361E+03  d E =-.773540E-41

the core state eigenenergies are
   1-  1s -29116.8206  2s  -4413.5293  2p  -3967.3411  3s   -855.7067  3p   -708.6827
       3d   -482.4167  4s   -132.9089  4p    -87.9935
   2-  1s -31736.0639  2s  -4885.4592  2p  -4391.0812  3s   -976.1431  3p   -814.2436
       3d   -569.6290  4s   -163.3440  4p   -112.6304  4d    -38.0786
   3-  1s -31736.0639  2s  -4885.4592  2p  -4391.0812  3s   -976.1431  3p   -814.2436
       3d   -569.6290  4s   -163.3440  4p   -112.6304  4d    -38.0786
   4-  1s -88306.9961  2s -15832.2648  2p -13587.0387  3s  -3815.2039  3p  -3169.7640
       3d  -2513.6166  4s   -869.9199  4p   -657.3219  4d   -411.0946  4f   -139.2235
       5p    -83.7871  5p    -83.7871
```

The ground state in LAK, on a 6×6×3 mesh, where the highest filled level is at 5.1616 and the lowest empty one at 5.8439 eV. Its core levels, by atom, are:

```
       N       E                     dE             d eps       ncg     rms          rms(c)
DAV:  15     0.142889359929E+03   -0.65386E-07   -0.35501E-08   996   0.518E-03
   1 F= 0.14288936E+03 E0= 0.14288936E+03  d E =-.215129E-25

the core state eigenenergies are
   1-  1s -29138.4985  2s  -4425.3589  2p  -3980.2039  3s   -860.0511  3p   -713.1128
       3d   -487.3328  4s   -134.6013  4p    -89.5772
   2-  1s -31759.3695  2s  -4898.4596  2p  -4405.1591  3s   -981.1026  3p   -819.3381
       3d   -575.3676  4s   -165.6201  4p   -114.8120  4d    -39.7633
   3-  1s -31759.3695  2s  -4898.4596  2p  -4405.1591  3s   -981.1026  3p   -819.3381
       3d   -575.3676  4s   -165.6201  4p   -114.8120  4d    -39.7633
   4-  1s -88341.4519  2s -15854.4851  2p -13611.4977  3s  -3825.2379  3p  -3180.3950
       3d  -2525.5841  4s   -874.5892  4p   -661.9254  4d   -415.8110  4f   -143.4599
       5p    -85.1751  5p    -85.1751
```

A level's depth is the highest filled level less its own energy:

| Site | Shell | Depth in r²SCAN (eV) | Depth in LAK (eV) |
| --- | --- | --- | --- |
| Sn1 | 3d | 487.162 | 492.494 |
| Te1 | 3d | 574.374 | 580.529 |
| Pb1 | 4f | 143.969 | 148.621 |

Its holes are made in a supercell of 28 atoms, in which a hole's images lie at least 10.2 Å away. The electron leaves the cell, whose charge a uniform background cancels.

The charge's images are screened by the electrons' permittivity, which r²SCAN gives, for independent particles and at zero frequency, as:

```
  frequency dependent      REAL DIELECTRIC FUNCTION (independent particle, no local field effects) density-density
     E(ev)        X           Y           Z          XY          YZ          ZX
  --------------------------------------------------------------------------------------------------------------
    0.000000   32.701414   32.701414   32.520183    0.000000    0.000000   -0.000000
```

With it, Ewald's sum for a point charge in this supercell gives 0.065 eV, which the images have taken off the hole's energy and is added back.

A hole in Sn1's 3d shell, on a 3×3×3 mesh. The settings with the hole are below, and then the last cycles without it and with it.

```
ENCUT = 450
LREAL = Auto
NBANDS = 83
ISMEAR = 0
SIGMA = 0.03
NELECT = 150.0
METAGGA = R2SCAN
ICORELEVEL = 2
CLNT = 1
CLN = 3
CLL = 2
CLZ = 1

       N       E                     dE             d eps       ncg     rms          rms(c)
DAV:   6    -0.934076901689E+03    0.46119E-03   -0.28958E-03  1440   0.108E-01    0.897E-02
DAV:   7    -0.934076918538E+03   -0.16849E-04   -0.25368E-04  1144   0.570E-02
   1 F= -.93407692E+03 E0= -.93407692E+03  d E =-.503914E-20
the core state eigenenergies are
   1-  1s -29116.6149  2s  -4413.3234  2p  -3967.1352  3s   -855.5004  3p   -708.4764
       3d   -482.2104  4s   -132.7019  4p    -87.7866

       N       E                     dE             d eps       ncg     rms          rms(c)
DAV:  17    -0.118639204650E+04   -0.17383E-03   -0.16152E-03  1301   0.124E-01    0.119E-01
DAV:  18    -0.118639207002E+04   -0.23519E-04   -0.72299E-05   799   0.963E-02
   1 F= -.11863921E+04 E0= -.11863921E+04  d E =-.184198E-19
```

VASP's list of core levels for the supercell without the hole has it at -482.2104 eV. So the hole adds (-1186.392) − (-934.077) + (-482.210) + 0.065 = -734.461 eV to the level's depth.

A hole in Te1's 3d shell, on a 3×3×3 mesh. The settings with the hole are below, and then the last cycles without it and with it.

```
ENCUT = 450
LREAL = Auto
NBANDS = 78
ISMEAR = 0
SIGMA = 0.03
METAGGA = R2SCAN
ICORELEVEL = 2
CLNT = 2
CLN = 3
CLL = 2
CLZ = 1
NELECT = 140.0

       N       E                     dE             d eps       ncg     rms          rms(c)
DAV:   6    -0.934086078502E+03    0.15989E-03   -0.81070E-04  1192   0.572E-02    0.111E-01
DAV:   7    -0.934086091179E+03   -0.12677E-04   -0.76480E-05   730   0.236E-02
   1 F= -.93408609E+03 E0= -.93408609E+03  d E =-.700870E-16
the core state eigenenergies are
   8-  1s -31735.8587  2s  -4885.2537  2p  -4390.8758  3s   -975.9370  3p   -814.0374
       3d   -569.4230  4s   -163.1366  4p   -112.4227  4d    -37.8706

       N       E                     dE             d eps       ncg     rms          rms(c)
DAV:  22    -0.904166972730E+03    0.32087E-04   -0.41812E-04  1120   0.398E-02    0.569E-02
DAV:  23    -0.904166982318E+03   -0.95875E-05   -0.10359E-04   746   0.228E-02
   1 F= -.90416698E+03 E0= -.90416698E+03  d E =-.576562E-14
```

VASP's list of core levels for the supercell without the hole has it at -569.4230 eV. So the hole adds (-904.167) − (-934.086) + (-569.423) + 0.065 = -539.439 eV to the level's depth.

A hole in Pb1's 4f shell, on a 3×3×3 mesh. The settings with the hole are below, and then the last cycles without it and with it.

```
ENCUT = 450
LREAL = Auto
NBANDS = 84
ISMEAR = 0
SIGMA = 0.03
NELECT = 152.0
METAGGA = R2SCAN
ICORELEVEL = 2
CLNT = 3
CLN = 4
CLL = 3
CLZ = 1

       N       E                     dE             d eps       ncg     rms          rms(c)
DAV:   6    -0.933789859522E+03    0.41619E-05   -0.16110E-03  1464   0.125E-01    0.803E-02
DAV:   7    -0.933789868693E+03   -0.91710E-05   -0.81633E-05   816   0.401E-02
   1 F= -.93378987E+03 E0= -.93378987E+03  d E =-.670126E-26
the core state eigenenergies are
  22-  1s -88306.8182  2s -15832.0896  2p -13586.8633  3s  -3815.0322  3p  -3169.5923
       3d  -2513.4445  4s   -869.7535  4p   -657.1561  4d   -410.9293  4f   -139.0586
       5p    -83.6295  5p    -83.6295

       N       E                     dE             d eps       ncg     rms          rms(c)
DAV:  12    -0.120723216505E+04   -0.24909E-04   -0.28509E-04  1264   0.899E-02    0.650E-02
DAV:  13    -0.120723217343E+04   -0.83814E-05   -0.47665E-05   748   0.234E-02
   1 F= -.12072322E+04 E0= -.12072322E+04  d E =-.403182E-31
```

VASP's list of core levels for the supercell without the hole has it at -139.0586 eV. So the hole adds (-1207.232) − (-933.790) + (-139.059) + 0.065 = -412.436 eV to the level's depth.

| Site | Depth (eV) | Hole taken from | What it adds (eV) | Sum (eV) |
| --- | --- | --- | --- | --- |
| Sn1 | 487.162 | Sn1 | -734.461 | -247.299 |
| Te1 | 574.374 | Te1 | -539.439 | 34.935 |
| Pb1 | 143.969 | Pb1 | -412.436 | -268.467 |

### SrTe, a competing phase

Within 0.02 Å its space group is Fm-3m, and its cell of 2 atoms has these vectors in Å, which fix x, y and z: a₁ = (0.0000, 3.3363, 3.3363); a₂ = (3.3363, 0.0000, 3.3363); a₃ = (3.3363, 3.3363, 0.0000). Each atom's number in VASP's tables for this cell (a supercell has its own), its site and its fractional coordinates are:

```
  1 Sr1   0.50000 0.50000 0.50000
  2 Te1   0.00000 0.00000 0.00000
```

| Site | Atoms in the cell | Neighbours (within 1.2 times either atom's nearest, as they are or scaled by covalent radii, with no atom but hydrogen between; a cation among anions lists only those) |
| --- | --- | --- |
| Sr1 | 1 | 6 Te at 3.34 Å |
| Te1 | 1 | 6 Sr at 3.34 Å |

The ground state in r²SCAN, on a 6×6×6 mesh, where the highest filled level is at 3.2861 and the lowest empty one at 5.4096 eV. Its core levels, by atom, are:

```
       N       E                     dE             d eps       ncg     rms          rms(c)
DAV:   7    -0.493140649777E+02   -0.18058E-06   -0.37780E-07   656   0.464E-03
   1 F= -.49314065E+02 E0= -.49314065E+02  d E =-.204573E-38

the core state eigenenergies are
   1-  1s -16011.1046  2s  -2177.9676  2p  -1939.1673  3s   -337.4098  3p   -259.0607
       3d   -129.3169
   2-  1s -31735.6360  2s  -4885.0579  2p  -4390.6768  3s   -975.7690  3p   -813.8694
       3d   -569.2532  4s   -163.0102  4p   -112.3002  4d    -37.7685
```

The ground state in LAK, on a 6×6×6 mesh, where the highest filled level is at 3.4620 and the lowest empty one at 5.7153 eV. Its core levels, by atom, are:

```
       N       E                     dE             d eps       ncg     rms          rms(c)
DAV:  12     0.422292559700E+02   -0.26023E-06   -0.61954E-08   496   0.203E-03
   1 F= 0.42229256E+02 E0= 0.42229256E+02  d E =-.577034E-27

the core state eigenenergies are
   1-  1s -16027.3904  2s  -2186.3851  2p  -1948.4944  3s   -341.2227  3p   -262.6602
       3d   -132.4287
   2-  1s -31759.1404  2s  -4898.2431  2p  -4404.9414  3s   -980.8930  3p   -819.1287
       3d   -575.1584  4s   -165.4167  4p   -114.6062  4d    -39.5641
```

A level's depth is the highest filled level less its own energy:

| Site | Shell | Depth in r²SCAN (eV) | Depth in LAK (eV) |
| --- | --- | --- | --- |
| Sr1 | 3d | 132.603 | 135.891 |
| Te1 | 3d | 572.539 | 578.620 |

Its holes are made in a supercell of 26 atoms, in which a hole's images lie at least 10.6 Å away. The electron leaves the cell, whose charge a uniform background cancels.

The charge's images are screened by the electrons' permittivity, which r²SCAN gives, for independent particles and at zero frequency, as:

```
  frequency dependent      REAL DIELECTRIC FUNCTION (independent particle, no local field effects) density-density
     E(ev)        X           Y           Z          XY          YZ          ZX
  --------------------------------------------------------------------------------------------------------------
    0.000000    5.639422    5.639422    5.639422   -0.000000   -0.000000    0.000000
```

With it, Ewald's sum for a point charge in this supercell gives 0.373 eV, which the images have taken off the hole's energy and is added back.

A hole in Sr1's 3d shell, on a 2×2×2 mesh. The settings with the hole are below, and then the last cycles without it and with it.

```
ENCUT = 450
LREAL = Auto
NBANDS = 112
ISMEAR = 0
SIGMA = 0.03
METAGGA = R2SCAN
ICORELEVEL = 2
CLNT = 1
CLN = 3
CLL = 2
CLZ = 1
NELECT = 208.0

       N       E                     dE             d eps       ncg     rms          rms(c)
DAV:   6    -0.584397152737E+03    0.25088E-05   -0.26211E-04   824   0.418E-02    0.641E-02
DAV:   7    -0.584397164057E+03   -0.11320E-04   -0.15087E-05   544   0.126E-02
   1 F= -.58439716E+03 E0= -.58439716E+03  d E =-.438635E-23
the core state eigenenergies are
   1-  1s -16011.7601  2s  -2178.6217  2p  -1939.8216  3s   -338.0616  3p   -259.7125
       3d   -129.9686

       N       E                     dE             d eps       ncg     rms          rms(c)
DAV:  11    -0.709210498657E+03    0.71699E-04   -0.23790E-03   928   0.865E-02    0.130E-01
DAV:  12    -0.709210511408E+03   -0.12751E-04   -0.20265E-04   840   0.294E-02
   1 F= -.70921051E+03 E0= -.70921051E+03  d E =-.324989E-29
```

VASP's list of core levels for the supercell without the hole has it at -129.9686 eV. So the hole adds (-709.211) − (-584.397) + (-129.969) + 0.373 = -254.409 eV to the level's depth.

A hole in Te1's 3d shell, on a 2×2×2 mesh. The settings with the hole are below, and then the last cycles without it and with it.

```
ENCUT = 450
LREAL = Auto
NBANDS = 112
ISMEAR = 0
SIGMA = 0.03
METAGGA = R2SCAN
ICORELEVEL = 2
CLNT = 2
CLN = 3
CLL = 2
CLZ = 1
NELECT = 208.0

       N       E                     dE             d eps       ncg     rms          rms(c)
DAV:   6    -0.579689601729E+03   -0.45836E-04   -0.21295E-04   992   0.374E-02    0.239E-02
DAV:   7    -0.579689614481E+03   -0.12752E-04   -0.11786E-05   544   0.126E-02
   1 F= -.57968961E+03 E0= -.57968961E+03  d E =-.374603E-21
the core state eigenenergies are
  14-  1s -31736.3336  2s  -4885.7558  2p  -4391.3746  3s   -976.4673  3p   -814.5677
       3d   -569.9515  4s   -163.7093  4p   -112.9994  4d    -38.4681

       N       E                     dE             d eps       ncg     rms          rms(c)
DAV:  12    -0.548634722625E+03    0.39725E-04   -0.16636E-04   816   0.311E-02    0.114E-01
DAV:  13    -0.548634713703E+03    0.89228E-05   -0.34694E-05   648   0.128E-02
   1 F= -.54863471E+03 E0= -.54863471E+03  d E =-.444684E-23
```

VASP's list of core levels for the supercell without the hole has it at -569.9515 eV. So the hole adds (-548.635) − (-579.690) + (-569.952) + 0.373 = -538.524 eV to the level's depth.

| Site | Depth (eV) | Hole taken from | What it adds (eV) | Sum (eV) |
| --- | --- | --- | --- | --- |
| Sr1 | 132.603 | Sr1 | -254.409 | -121.806 |
| Te1 | 572.539 | Te1 | -538.524 | 34.015 |

### Shifts

The mean of Sr's sums in SrTe, weighted by atoms, is -121.806 eV. So Sr1's line lies at -121.648 − (-121.806) = +0.16 eV from it. The column without the hole is the same difference of the depths alone, and the error bar is how much that changes in LAK.

| Element | Reference | Mean of its sums (eV) |
| --- | --- | --- |
| Sr | SrTe | -121.806 |
| Sn | SnTe | -247.206 |
| Te | Te | 35.466 |
| Pb | SnTe2Pb | -268.467 |

| Line | Phase | Site | Atoms | Reference | Shift (eV) | That shell's level, without the hole (eV) | Own hole |
| --- | --- | --- | --- | --- | --- | --- | --- |
| Sr 3d | S7 | Sr1 | 1 | SrTe | +0.16 ± 0.15 | +0.64 | no |
| Sr 3d | S7 | Sr2 | 1 | SrTe | +0.17 ± 0.15 | +0.65 | yes |
| Sr 3d | S7 | Sr3 | 1 | SrTe | +0.18 ± 0.15 | +0.66 | no |
| Sn 3d | S7 | Sn1 | 1 | SnTe | -0.54 ± 0.02 | -0.46 | no |
| Sn 3d | S7 | Sn2 | 1 | SnTe | -0.46 ± 0.02 | -0.38 | yes |
| Sn 3d | S7 | Sn3 | 1 | SnTe | -0.37 ± 0.01 | -0.29 | no |
| Sn 3d | S7 | Sn4 | 1 | SnTe | -0.52 ± 0.02 | -0.44 | no |
| Sn 3d | S7 | Sn5 | 1 | SnTe | -0.41 ± 0.01 | -0.33 | no |
| Sn 3d | S7 | Sn6 | 1 | SnTe | -0.52 ± 0.02 | -0.44 | no |
| Sn 3d | S7 | Sn7 | 1 | SnTe | -0.47 ± 0.02 | -0.39 | no |
| Sn 3d | S7 | Sn8 | 1 | SnTe | -0.41 ± 0.01 | -0.33 | no |
| Sn 3d | S7 | Sn9 | 1 | SnTe | -0.42 ± 0.04 | -0.34 | no |
| Sn 3d | SnTe2Pb | Sn1 | 1 | SnTe | -0.09 ± 0.02 | -0.16 | yes |
| Te 3d | S7 | Te1 | 1 | Te | -0.63 ± 0.07 | -0.79 | no |
| Te 3d | S7 | Te2 | 1 | Te | -0.88 ± 0.08 | -1.04 | no |
| Te 3d | S7 | Te3 | 1 | Te | -0.90 ± 0.11 | -1.24 | no |
| Te 3d | S7 | Te4 | 1 | Te | -0.75 ± 0.08 | -0.79 | no |
| Te 3d | S7 | Te5 | 1 | Te | -0.30 ± 0.07 | -0.24 | no |
| Te 3d | S7 | Te6 | 1 | Te | +0.24 ± 0.04 | +0.41 | no |
| Te 3d | S7 | Te7 | 1 | Te | -0.73 ± 0.09 | -0.77 | no |
| Te 3d | S7 | Te8 | 1 | Te | -0.32 ± 0.06 | -0.26 | no |
| Te 3d | S7 | Te9 | 1 | Te | -0.60 ± 0.06 | -0.54 | yes |
| Te 3d | S7 | Te10 | 1 | Te | -0.65 ± 0.06 | -0.81 | no |
| Te 3d | S7 | Te11 | 1 | Te | -0.95 ± 0.08 | -1.11 | yes |
| Te 3d | S7 | Te12 | 1 | Te | -0.92 ± 0.11 | -1.25 | yes |
| Te 3d | S7 | Te13 | 1 | Te | -0.69 ± 0.09 | -0.72 | yes |
| Te 3d | S7 | Te14 | 1 | Te | -0.41 ± 0.07 | -0.35 | no |
| Te 3d | S7 | Te15 | 1 | Te | +0.46 ± 0.06 | +0.63 | yes |
| Te 3d | S7 | Te16 | 1 | Te | -0.73 ± 0.09 | -0.76 | no |
| Te 3d | S7 | Te17 | 1 | Te | -0.47 ± 0.06 | -0.41 | no |
| Te 3d | S7 | Te18 | 1 | Te | -0.60 ± 0.06 | -0.54 | no |
| Te 3d | S7 | Te19 | 1 | Te | -0.69 ± 0.08 | -0.73 | no |
| Te 3d | S7 | Te20 | 1 | Te | -0.87 ± 0.09 | -1.03 | no |
| Te 3d | S7 | Te21 | 1 | Te | -0.80 ± 0.11 | -1.13 | no |
| Te 3d | S7 | Te22 | 1 | Te | -0.70 ± 0.09 | -0.73 | no |
| Te 3d | S7 | Te23 | 1 | Te | -0.41 ± 0.07 | -0.35 | no |
| Te 3d | S7 | Te24 | 1 | Te | +0.26 ± 0.05 | +0.43 | no |
| Te 3d | S7 | Te25 | 1 | Te | -0.68 ± 0.09 | -0.72 | no |
| Te 3d | S7 | Te26 | 1 | Te | -0.55 ± 0.05 | -0.49 | no |
| Te 3d | S7 | Te27 | 1 | Te | -0.35 ± 0.07 | -0.29 | no |
| Te 3d | SnTe | Te1 | 1 | Te | -0.17 ± 0.11 | -0.30 | yes |
| Te 3d | SnTe2Pb | Te1 | 2 | Te | -0.53 ± 0.06 | -0.69 | yes |
| Te 3d | SrTe | Te1 | 1 | Te | -1.45 ± 0.01 | -2.53 | yes |
| Pb 4f | S7 | Pb1 | 1 | SnTe2Pb | +0.00 ± 0.01 | -0.07 | no |
| Pb 4f | S7 | Pb2 | 1 | SnTe2Pb | -0.32 ± 0.02 | -0.27 | yes |
| Pb 4f | S7 | Pb3 | 1 | SnTe2Pb | -0.01 ± 0.01 | -0.07 | yes |

The spacing of two elements' lines needs no valence top, and no correction for images while both holes stay compact, so its change from a competing phase is the surer mark. Its error bar is how much the same change, taken from the depths alone, differs in LAK.

| Lines | Phase | Competing phase | Difference of the mean sums (eV) | The same in the competing phase (eV) | Change (eV) |
| --- | --- | --- | --- | --- | --- |
| Te 3d − Sr 3d | S7 | SrTe | 156.561 | 155.822 | +0.74 ± 0.06 |
| Te 3d − Sn 3d | S7 | SnTe | 282.588 | 282.506 | +0.08 ± 0.03 |
| Te 3d − Sn 3d | S7 | SnTe2Pb | 282.588 | 282.234 | +0.35 ± 0.04 |
| Pb 4f − Sn 3d | S7 | SnTe2Pb | -20.914 | -21.169 | +0.25 ± 0.02 |
| Pb 4f − Te 3d | S7 | SnTe2Pb | -303.502 | -303.403 | -0.10 ± 0.01 |

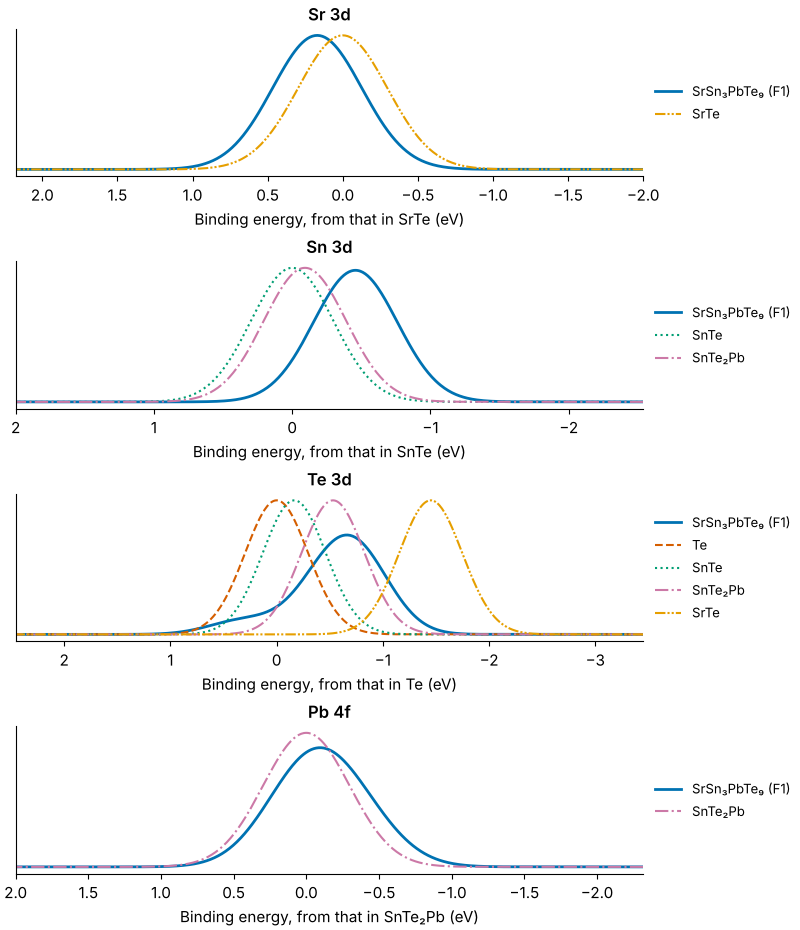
The core-level photoemission lines of SrSn3PbTe9 (F1) and of its competing phases, with a core hole, in r²SCAN. Each crystal's energies are counted from its own valence top, or Fermi level if it has no gap, so unless both are metals, an offset between two crystals' lines includes the difference between those zeros. Each panel's zero is the mean line of the phase that its axis names. Lines are drawn 0.7 eV wide, without spin–orbit partners or satellites.

### Wall times

Each is the whole time from the start to the converged result. Like runs can differ several times over from one machine to another.

```
VASP, r²SCAN, core levels, SrSn3PbTe9 (S7), 42 atoms, 500 eV, 8×3×2 k-points: 74.6 min on 16 virtual CPU cores (Intel(R) Xeon(R) Processor)
VASP, LAK, core levels, SrSn3PbTe9 (S7), 42 atoms, 500 eV, 8×3×2 k-points: 100.7 min on 16 virtual CPU cores (AMD EPYC)
VASP, r²SCAN, ground state and a hole in Sr2's 3d, SrSn3PbTe9 (S7), 126 atoms, 450 eV, 3×3×2 k-points: 36.3 min on 60 virtual CPU cores (Intel(R) Xeon(R) Processor)
VASP, r²SCAN, ground state and a hole in Sn2's 3d, SrSn3PbTe9 (S7), 126 atoms, 450 eV, 3×3×2 k-points: 42.0 min on 60 virtual CPU cores (Intel(R) Xeon(R) Processor)
VASP, r²SCAN, ground state and a hole in Te9's 3d, SrSn3PbTe9 (S7), 126 atoms, 450 eV, 3×3×2 k-points: 53.8 min on 60 virtual CPU cores (Intel(R) Xeon(R) Processor)
VASP, r²SCAN, ground state and a hole in Te11's 3d, SrSn3PbTe9 (S7), 126 atoms, 450 eV, 3×3×2 k-points: 43.5 min on 60 virtual CPU cores (Intel(R) Xeon(R) Processor)
VASP, r²SCAN, ground state and a hole in Te12's 3d, SrSn3PbTe9 (S7), 126 atoms, 450 eV, 3×3×2 k-points: 87.1 min on 60 virtual CPU cores (AMD EPYC)
VASP, r²SCAN, ground state and a hole in Te13's 3d, SrSn3PbTe9 (S7), 126 atoms, 450 eV, 3×3×2 k-points: 130.3 min on 60 virtual CPU cores (AMD EPYC)
VASP, r²SCAN, ground state and a hole in Te15's 3d, SrSn3PbTe9 (S7), 126 atoms, 450 eV, 3×3×2 k-points: 45.4 min on 60 virtual CPU cores (Intel(R) Xeon(R) Processor)
VASP, r²SCAN, ground state and a hole in Pb2's 4f, SrSn3PbTe9 (S7), 126 atoms, 450 eV, 3×3×2 k-points: 87.2 min on 60 virtual CPU cores (Intel(R) Xeon(R) Processor)
VASP, r²SCAN, ground state and a hole in Pb3's 4f, SrSn3PbTe9 (S7), 126 atoms, 450 eV, 3×3×2 k-points: 57.4 min on 60 virtual CPU cores (Intel(R) Xeon(R) Processor)
VASP, r²SCAN, core levels, Te, 3 atoms, 500 eV, 6×6×4 k-points: 0.18 min on 16 virtual CPU cores (Intel(R) Xeon(R) Processor)
VASP, LAK, core levels, Te, 3 atoms, 500 eV, 6×6×4 k-points: 0.23 min on 16 virtual CPU cores (AMD EPYC)
VASP, r²SCAN, permittivity, Te, 3 atoms, 450 eV, 9×9×6 k-points: 0.57 min on 16 virtual CPU cores (AMD EPYC)
VASP, r²SCAN, ground state and a hole in Te1's 3d, Te, 36 atoms, 450 eV, 2×2×2 k-points: 5.3 min on 16 virtual CPU cores (AMD EPYC)
VASP, r²SCAN, core levels, SnTe, 2 atoms, 500 eV, 7×6×6 k-points: 0.30 min on 16 virtual CPU cores (AMD EPYC)
VASP, LAK, core levels, SnTe, 2 atoms, 500 eV, 7×6×6 k-points: 0.73 min on 16 virtual CPU cores (AMD EPYC)
VASP, r²SCAN, permittivity, SnTe, 2 atoms, 450 eV, 10×9×9 k-points: 1.3 min on 16 virtual CPU cores (AMD EPYC)
VASP, r²SCAN, ground state and a hole in Sn1's 3d, SnTe, 26 atoms, 450 eV, 3×3×3 k-points: 4.1 min on 16 virtual CPU cores (Intel(R) Xeon(R) Processor)
VASP, r²SCAN, ground state and a hole in Te1's 3d, SnTe, 26 atoms, 450 eV, 3×3×3 k-points: 4.3 min on 16 virtual CPU cores (AMD EPYC)
VASP, r²SCAN, core levels, SnTe2Pb, 4 atoms, 500 eV, 6×6×3 k-points: 0.73 min on 16 virtual CPU cores (Intel(R) Xeon(R) Processor @ 2.80GHz)
VASP, LAK, core levels, SnTe2Pb, 4 atoms, 500 eV, 6×6×3 k-points: 0.75 min on 16 virtual CPU cores (Intel(R) Xeon(R) Processor @ 2.80GHz)
VASP, r²SCAN, permittivity, SnTe2Pb, 4 atoms, 450 eV, 9×9×5 k-points: 1.7 min on 16 virtual CPU cores (AMD EPYC)
VASP, r²SCAN, ground state and a hole in Sn1's 3d, SnTe2Pb, 28 atoms, 450 eV, 3×3×3 k-points: 3.4 min on 16 virtual CPU cores (AMD EPYC)
VASP, r²SCAN, ground state and a hole in Te1's 3d, SnTe2Pb, 28 atoms, 450 eV, 3×3×3 k-points: 5.1 min on 16 virtual CPU cores (Intel(R) Xeon(R) Processor)
VASP, r²SCAN, ground state and a hole in Pb1's 4f, SnTe2Pb, 28 atoms, 450 eV, 3×3×3 k-points: 2.7 min on 16 virtual CPU cores (AMD EPYC)
VASP, r²SCAN, core levels, SrTe, 2 atoms, 500 eV, 6×6×6 k-points: 0.13 min on 16 virtual CPU cores (AMD EPYC)
VASP, LAK, core levels, SrTe, 2 atoms, 500 eV, 6×6×6 k-points: 0.37 min on 16 virtual CPU cores (AMD EPYC)
VASP, r²SCAN, permittivity, SrTe, 2 atoms, 450 eV, 7×7×7 k-points: 0.78 min on 16 virtual CPU cores (AMD EPYC)
VASP, r²SCAN, ground state and a hole in Sr1's 3d, SrTe, 26 atoms, 450 eV, 2×2×2 k-points: 2.4 min on 16 virtual CPU cores (AMD EPYC)
VASP, r²SCAN, ground state and a hole in Te1's 3d, SrTe, 26 atoms, 450 eV, 2×2×2 k-points: 3.5 min on 16 virtual CPU cores (AMD EPYC)
```

Further known sources of error: forms, sites, paths or phases that the search missed; a numerical error that none of the above covers.

## Valence photoemission of SrSn3PbTe9, polymorph F1

An X-ray ejects a valence electron from close to a nucleus, where its orbital is much as in the free atom. So the spectrum is the density of filled states, with each element's s, p, d and f parts weighted by that atomic shell's cross-section: I(E) = Σ (σ/s) × D(E), with s the share that is explained below. The weights fall at different rates as the photons harden, so two photon energies tell the orbitals apart.

The states are from r²SCAN, at a cutoff of 500 eV, on the structure that r²SCAN+rVV10 relaxed, and are repeated in LAK, a meta-GGA of another design, for an error bar. Their energies are Kohn–Sham levels, which put localised bands at too small a binding energy. Spin–orbit splitting, satellites, lifetimes and the angle of emission are left out. Spectra are broadened to 0.6 eV at half height.

A cross-section is for a whole electron, while D(E) counts only the part of each state that lies inside the atoms' spheres. So each cross-section is divided by the share of the free atom's orbital that lies inside the same sphere. That is rough where the share is small, as for a cation's empty outer shells.

Nothing bound by more than 34 eV is shown.

Ordering of polymorph F1: S7, P1, 42 atoms, standing for orderings with 100% of the polymorph's weight at 300 K. Taken as metals: SrSn3PbTe9.

For reference, Te, SnTe, SnTe2Pb and SrTe are relaxed in the same way and put through the same calculation. They made up the lowest mixture of competing phases at 0 K in the learned potential of the structure search. DFT may favour another mixture, so a sample that split could hold other phases, with other spectra.

The cross-sections are calculated for free atoms in their ground configurations, in the Hartree–Fock–Slater model, without relativity. For each electron of a shell l they are σ = (4π²αω/3)[l R(l − 1)² + (l + 1) R(l + 1)²]/(2l + 1), with R the radial dipole integral to the continuum. Each orbital is given the cross-section of the element's outermost shell of that kind. Where the filled s or p shell beneath is in the valence too, states within 6 eV of that deep band's peak are given the deep shell's cross-section instead. A d or f part with no such shell in the valence is mostly the neighbours' tails, and gets no weight.

| Shell | Level in the free atom (eV) | Barns per electron at 1.5 keV | Barns per electron at 6 keV | Radius set for the sphere (Å) | Share inside it |
| --- | --- | --- | --- | --- | --- |
| Sr 5p | -2.9 | 72.1 | 2.2 | 1.45 | 0.0359 |
| Sr 4p | -27.7 | 1700 | 52.2 | 1.45 | 0.968 |
| Sr 4d | -4.0 | 280 | 2.1 | 1.45 | 0.616 |
| Sn 5s | -12.5 | 621 | 42.6 | 1.39 | 0.665 |
| Sn 5p | -6.0 | 393 | 17.3 | 1.39 | 0.398 |
| Sn 4d | -34.4 | 3640 | 48 | 1.39 | 0.995 |
| Te 5s | -17.2 | 856 | 59 | 1.38 | 0.789 |
| Te 5p | -8.6 | 640 | 29.5 | 1.38 | 0.585 |
| Pb 6s | -12.1 | 567 | 44.1 | 1.45 | 0.658 |
| Pb 6p | -5.8 | 339 | 24.6 | 1.45 | 0.385 |
| Pb 5d | -30.8 | 3830 | 153 | 1.45 | 0.992 |
| Sr 5s | -5.0 | 171 | 10.7 | 1.45 | 0.14 |

### SrSn3PbTe9, polymorph F1, ordering S7

In r²SCAN, on a 8×3×2 mesh, the Fermi level is at 5.1957 eV. The settings and the last cycles are below, and then, as a sample of VASP's projections, those of the highest filled band at the first k-point. The atoms are 3 Sr, 9 Sn, 27 Te, 3 Pb, in that order.

```
ENCUT = 500
ISMEAR = 0
SIGMA = 0.1
METAGGA = R2SCAN
LORBIT = 1
RWIGS = 1.45 1.39 1.38 1.45

       N       E                     dE             d eps       ncg     rms          rms(c)
DAV:  22    -0.115587018671E+04   -0.48384E-05   -0.43680E-04 15720   0.133E-01    0.508E-01
DAV:  23    -0.115587018015E+04    0.65649E-05   -0.26351E-05  8944   0.724E-02
   1 F= -.11558702E+04 E0= -.11558410E+04  d E =-.584302E-01

band   182 # energy    5.01366110 # occ.  1.98996755
ion      s     py     pz     px    dxy    dyz    dz2    dxz  x2-y2  fy3x2   fxyz   fyz2    fz3   fxz2   fzx2    fx3    tot
    1  0.000  0.000  0.000  0.000  0.000  0.000  0.001  0.000  0.000  0.000  0.000  0.000  0.000  0.000  0.000  0.000  0.002
    2  0.000  0.000  0.000  0.000  0.000  0.000  0.001  0.000  0.000  0.000  0.000  0.000  0.000  0.000  0.000  0.000  0.001
    3  0.000  0.000  0.000  0.000  0.000  0.000  0.000  0.000  0.000  0.000  0.000  0.000  0.000  0.000  0.000  0.000  0.001
    4  0.001  0.008  0.000  0.000  0.000  0.000  0.000  0.000  0.000  0.000  0.000  0.000  0.000  0.000  0.000  0.000  0.009
    5  0.047  0.008  0.000  0.000  0.000  0.000  0.000  0.000  0.001  0.000  0.000  0.000  0.000  0.000  0.000  0.000  0.057
    6  0.002  0.000  0.002  0.000  0.000  0.000  0.000  0.000  0.000  0.000  0.000  0.000  0.000  0.000  0.000  0.000  0.004
    7  0.022  0.001  0.000  0.000  0.000  0.000  0.000  0.000  0.000  0.000  0.000  0.000  0.000  0.000  0.000  0.000  0.023
    8  0.001  0.001  0.001  0.000  0.000  0.000  0.000  0.000  0.000  0.000  0.000  0.000  0.000  0.000  0.000  0.000  0.004
    9  0.011  0.004  0.000  0.000  0.000  0.000  0.000  0.000  0.000  0.000  0.000  0.000  0.000  0.000  0.000  0.000  0.015
   10  0.058  0.005  0.001  0.000  0.000  0.000  0.000  0.000  0.001  0.000  0.000  0.000  0.000  0.000  0.000  0.000  0.064
   11  0.000  0.001  0.000  0.000  0.000  0.001  0.000  0.000  0.000  0.000  0.000  0.000  0.000  0.000  0.000  0.000  0.003
   12  0.001  0.000  0.004  0.000  0.000  0.000  0.000  0.000  0.000  0.000  0.000  0.000  0.000  0.000  0.000  0.000  0.006
   13  0.008  0.012  0.001  0.000  0.000  0.000  0.002  0.000  0.001  0.000  0.000  0.000  0.000  0.000  0.000  0.000  0.022
   14  0.001  0.000  0.000  0.000  0.000  0.000  0.000  0.000  0.000  0.000  0.000  0.000  0.000  0.000  0.000  0.000  0.001
   15  0.000  0.005  0.010  0.000  0.000  0.000  0.000  0.000  0.000  0.000  0.000  0.000  0.000  0.000  0.000  0.000  0.015
   16  0.000  0.005  0.000  0.000  0.000  0.000  0.000  0.000  0.000  0.000  0.000  0.000  0.000  0.000  0.000  0.000  0.005
   17  0.000  0.001  0.002  0.002  0.000  0.000  0.000  0.000  0.000  0.000  0.000  0.000  0.000  0.000  0.000  0.000  0.006
   18  0.000  0.002  0.001  0.000  0.000  0.001  0.000  0.000  0.000  0.000  0.000  0.000  0.000  0.000  0.000  0.000  0.004
   19  0.001  0.007  0.000  0.000  0.000  0.000  0.001  0.000  0.000  0.000  0.000  0.000  0.000  0.000  0.000  0.000  0.009
   20  0.001  0.001  0.018  0.001  0.000  0.000  0.000  0.000  0.000  0.000  0.000  0.000  0.000  0.000  0.000  0.000  0.021
   21  0.000  0.000  0.004  0.000  0.000  0.000  0.000  0.000  0.000  0.000  0.000  0.000  0.000  0.000  0.000  0.000  0.005
   22  0.008  0.019  0.003  0.000  0.000  0.000  0.001  0.000  0.001  0.000  0.000  0.000  0.000  0.000  0.000  0.000  0.033
   23  0.000  0.000  0.013  0.002  0.000  0.000  0.000  0.000  0.000  0.000  0.000  0.000  0.000  0.000  0.000  0.000  0.015
   24  0.000  0.007  0.000  0.000  0.000  0.000  0.000  0.000  0.000  0.000  0.000  0.000  0.000  0.000  0.000  0.000  0.008
   25  0.001  0.002  0.024  0.000  0.000  0.000  0.000  0.000  0.000  0.000  0.000  0.000  0.000  0.000  0.000  0.000  0.027
   26  0.001  0.000  0.001  0.000  0.000  0.000  0.000  0.000  0.000  0.000  0.000  0.000  0.000  0.000  0.000  0.000  0.003
   27  0.003  0.000  0.001  0.000  0.000  0.000  0.000  0.000  0.000  0.000  0.000  0.000  0.000  0.000  0.000  0.000  0.005
   28  0.000  0.007  0.001  0.000  0.000  0.000  0.000  0.000  0.000  0.000  0.000  0.000  0.000  0.000  0.000  0.000  0.008
   29  0.001  0.001  0.014  0.000  0.000  0.000  0.000  0.000  0.000  0.000  0.000  0.000  0.000  0.000  0.000  0.000  0.017
   30  0.000  0.000  0.002  0.004  0.000  0.000  0.000  0.000  0.000  0.000  0.000  0.000  0.000  0.000  0.000  0.000  0.006
   31  0.000  0.062  0.000  0.000  0.000  0.000  0.000  0.000  0.000  0.000  0.000  0.000  0.000  0.000  0.000  0.000  0.063
   32  0.000  0.001  0.010  0.000  0.000  0.000  0.000  0.000  0.000  0.000  0.000  0.000  0.000  0.000  0.000  0.000  0.011
   33  0.000  0.000  0.008  0.001  0.000  0.000  0.000  0.000  0.000  0.000  0.000  0.000  0.000  0.000  0.000  0.000  0.009
   34  0.001  0.001  0.018  0.000  0.000  0.000  0.000  0.000  0.000  0.000  0.000  0.000  0.000  0.000  0.000  0.000  0.019
   35  0.000  0.000  0.001  0.004  0.000  0.000  0.000  0.000  0.000  0.000  0.000  0.000  0.000  0.000  0.000  0.000  0.006
   36  0.003  0.001  0.000  0.002  0.000  0.000  0.000  0.000  0.000  0.000  0.000  0.000  0.000  0.000  0.000  0.000  0.006
   37  0.001  0.000  0.001  0.000  0.000  0.000  0.001  0.000  0.000  0.000  0.000  0.000  0.000  0.000  0.000  0.000  0.004
   38  0.000  0.005  0.000  0.000  0.000  0.000  0.000  0.000  0.000  0.000  0.000  0.000  0.000  0.000  0.000  0.000  0.005
   39  0.000  0.001  0.007  0.001  0.000  0.000  0.000  0.000  0.000  0.000  0.000  0.000  0.000  0.000  0.000  0.000  0.010
   40  0.000  0.001  0.005  0.000  0.000  0.000  0.000  0.000  0.000  0.000  0.000  0.000  0.000  0.000  0.000  0.000  0.006
   41  0.000  0.024  0.000  0.000  0.000  0.000  0.000  0.000  0.000  0.000  0.000  0.000  0.000  0.000  0.000  0.000  0.024
   42  0.001  0.000  0.000  0.001  0.000  0.000  0.000  0.000  0.000  0.000  0.000  0.000  0.000  0.000  0.000  0.000  0.002
tot    0.175  0.195  0.152  0.021  0.001  0.004  0.009  0.000  0.005  0.000  0.000  0.001  0.001  0.000  0.000  0.000  0.565
```

In LAK, on a 8×3×2 mesh, the Fermi level is at 5.6049 eV. The settings and the last cycles are below, and then, as a sample of VASP's projections, those of the highest filled band at the first k-point. The atoms are 3 Sr, 9 Sn, 27 Te, 3 Pb, in that order.

```
ENCUT = 500
ISMEAR = 0
SIGMA = 0.1
METAGGA = LAK
LORBIT = 1
RWIGS = 1.45 1.39 1.38 1.45

       N       E                     dE             d eps       ncg     rms          rms(c)
DAV:  36     0.127978733614E+04   -0.54337E-03   -0.82361E-04 16376   0.123E-01    0.435E-01
DAV:  37     0.127978730369E+04   -0.32456E-04   -0.17381E-04 10952   0.101E-01
   1 F= 0.12797873E+04 E0= 0.12798148E+04  d E =-.549084E-01

band   182 # energy    5.43054301 # occ.  1.98634012
ion      s     py     pz     px    dxy    dyz    dz2    dxz  x2-y2  fy3x2   fxyz   fyz2    fz3   fxz2   fzx2    fx3    tot
    1  0.000  0.000  0.000  0.000  0.000  0.000  0.001  0.000  0.000  0.000  0.000  0.000  0.000  0.000  0.000  0.000  0.001
    2  0.000  0.000  0.000  0.000  0.000  0.000  0.001  0.000  0.000  0.000  0.000  0.000  0.000  0.000  0.000  0.000  0.001
    3  0.000  0.000  0.000  0.000  0.000  0.000  0.000  0.000  0.000  0.000  0.000  0.000  0.000  0.000  0.000  0.000  0.001
    4  0.001  0.009  0.000  0.000  0.000  0.000  0.000  0.000  0.000  0.000  0.000  0.000  0.000  0.000  0.000  0.000  0.010
    5  0.047  0.009  0.000  0.000  0.000  0.000  0.000  0.000  0.001  0.000  0.000  0.000  0.000  0.000  0.000  0.000  0.058
    6  0.001  0.000  0.002  0.000  0.000  0.000  0.000  0.000  0.000  0.000  0.000  0.000  0.000  0.000  0.000  0.000  0.004
    7  0.021  0.001  0.000  0.000  0.000  0.000  0.000  0.000  0.000  0.000  0.000  0.000  0.000  0.000  0.000  0.000  0.023
    8  0.001  0.001  0.001  0.000  0.000  0.000  0.000  0.000  0.000  0.000  0.000  0.000  0.000  0.000  0.000  0.000  0.003
    9  0.012  0.004  0.000  0.000  0.000  0.000  0.000  0.000  0.000  0.000  0.000  0.000  0.000  0.000  0.000  0.000  0.017
   10  0.055  0.005  0.001  0.000  0.000  0.000  0.000  0.000  0.001  0.000  0.000  0.000  0.000  0.000  0.000  0.000  0.063
   11  0.000  0.001  0.000  0.000  0.000  0.001  0.000  0.000  0.000  0.000  0.000  0.000  0.000  0.000  0.000  0.000  0.002
   12  0.001  0.000  0.004  0.000  0.000  0.000  0.000  0.000  0.000  0.000  0.000  0.000  0.000  0.000  0.000  0.000  0.006
   13  0.008  0.013  0.001  0.000  0.000  0.000  0.002  0.000  0.001  0.000  0.000  0.000  0.000  0.000  0.000  0.000  0.025
   14  0.001  0.000  0.000  0.000  0.000  0.000  0.000  0.000  0.000  0.000  0.000  0.000  0.000  0.000  0.000  0.000  0.001
   15  0.000  0.004  0.011  0.000  0.000  0.000  0.000  0.000  0.000  0.000  0.000  0.000  0.000  0.000  0.000  0.000  0.015
   16  0.000  0.004  0.000  0.000  0.000  0.000  0.000  0.000  0.000  0.000  0.000  0.000  0.000  0.000  0.000  0.000  0.004
   17  0.000  0.001  0.001  0.002  0.000  0.000  0.000  0.000  0.000  0.000  0.000  0.000  0.000  0.000  0.000  0.000  0.005
   18  0.000  0.002  0.001  0.000  0.000  0.001  0.000  0.000  0.000  0.000  0.000  0.000  0.000  0.000  0.000  0.000  0.004
   19  0.001  0.007  0.000  0.000  0.000  0.000  0.001  0.000  0.000  0.000  0.000  0.000  0.000  0.000  0.000  0.000  0.009
   20  0.001  0.001  0.016  0.001  0.000  0.000  0.000  0.000  0.000  0.000  0.000  0.000  0.000  0.000  0.000  0.000  0.020
   21  0.001  0.000  0.003  0.000  0.000  0.000  0.000  0.000  0.000  0.000  0.000  0.000  0.000  0.000  0.000  0.000  0.005
   22  0.009  0.019  0.004  0.000  0.000  0.000  0.001  0.000  0.001  0.000  0.000  0.000  0.000  0.000  0.000  0.000  0.034
   23  0.000  0.000  0.011  0.001  0.000  0.000  0.000  0.000  0.000  0.000  0.000  0.000  0.000  0.000  0.000  0.000  0.013
   24  0.000  0.006  0.000  0.000  0.000  0.000  0.000  0.000  0.000  0.000  0.000  0.000  0.000  0.000  0.000  0.000  0.007
   25  0.000  0.001  0.024  0.000  0.000  0.000  0.000  0.000  0.000  0.000  0.000  0.000  0.000  0.000  0.000  0.000  0.026
   26  0.001  0.000  0.001  0.000  0.000  0.000  0.000  0.000  0.000  0.000  0.000  0.000  0.000  0.000  0.000  0.000  0.003
   27  0.004  0.000  0.001  0.000  0.000  0.000  0.000  0.000  0.000  0.000  0.000  0.000  0.000  0.000  0.000  0.000  0.006
   28  0.000  0.009  0.001  0.000  0.000  0.000  0.000  0.000  0.000  0.000  0.000  0.000  0.000  0.000  0.000  0.000  0.010
   29  0.001  0.001  0.014  0.000  0.000  0.000  0.000  0.000  0.000  0.000  0.000  0.000  0.000  0.000  0.000  0.000  0.016
   30  0.000  0.000  0.001  0.003  0.000  0.000  0.000  0.000  0.000  0.000  0.000  0.000  0.000  0.000  0.000  0.000  0.005
   31  0.000  0.063  0.000  0.000  0.000  0.000  0.000  0.000  0.000  0.000  0.000  0.000  0.000  0.000  0.000  0.000  0.063
   32  0.000  0.001  0.010  0.000  0.000  0.000  0.000  0.000  0.000  0.000  0.000  0.000  0.000  0.000  0.000  0.000  0.011
   33  0.000  0.000  0.010  0.001  0.000  0.000  0.000  0.000  0.000  0.000  0.000  0.000  0.000  0.000  0.000  0.000  0.011
   34  0.000  0.000  0.019  0.000  0.000  0.000  0.000  0.000  0.000  0.000  0.000  0.000  0.000  0.000  0.000  0.000  0.020
   35  0.000  0.000  0.001  0.003  0.000  0.000  0.000  0.000  0.000  0.000  0.000  0.000  0.000  0.000  0.000  0.000  0.005
   36  0.004  0.001  0.000  0.001  0.000  0.000  0.000  0.000  0.000  0.000  0.000  0.000  0.000  0.000  0.000  0.000  0.006
   37  0.002  0.000  0.001  0.000  0.000  0.000  0.001  0.000  0.000  0.000  0.000  0.000  0.000  0.000  0.000  0.000  0.004
   38  0.000  0.005  0.000  0.000  0.000  0.000  0.000  0.000  0.000  0.000  0.000  0.000  0.000  0.000  0.000  0.000  0.005
   39  0.000  0.001  0.005  0.001  0.000  0.000  0.000  0.000  0.000  0.000  0.000  0.000  0.000  0.000  0.000  0.000  0.008
   40  0.000  0.001  0.005  0.000  0.000  0.000  0.000  0.000  0.000  0.000  0.000  0.000  0.000  0.000  0.000  0.000  0.006
   41  0.000  0.026  0.000  0.000  0.000  0.000  0.000  0.000  0.000  0.000  0.000  0.000  0.000  0.000  0.000  0.000  0.026
   42  0.000  0.000  0.000  0.001  0.000  0.000  0.000  0.000  0.000  0.000  0.000  0.000  0.000  0.000  0.000  0.000  0.002
tot    0.175  0.198  0.150  0.017  0.001  0.004  0.010  0.000  0.005  0.000  0.000  0.001  0.001  0.000  0.000  0.000  0.562
```

The filled states of r²SCAN, per eV and atom, summed from VASP's projections with a Gaussian of standard deviation 0.15 eV, and the two spectra in barns per eV and atom, are below. Rows with next to no filled states are left out.

| Binding energy (eV) | Sr p | Sr d | Sn s | Sn p | Sn d | Te s | Te p | Te d | Pb s | Pb p | Pb d | At 1.5 keV | At 6 keV |
| --- | --- | --- | --- | --- | --- | --- | --- | --- | --- | --- | --- | --- | --- |
| -0.4 | 0.000 | 0.000 | 0.000 | 0.000 | 0.000 | 0.000 | 0.001 | 0.000 | 0.000 | 0.000 | 0.000 | 11.7 | 0.58 |
| -0.2 | 0.000 | 0.000 | 0.003 | 0.001 | 0.000 | 0.001 | 0.013 | 0.000 | 0.000 | 0.000 | 0.000 | 42.1 | 2.09 |
| 0.0 | 0.000 | 0.000 | 0.015 | 0.004 | 0.001 | 0.003 | 0.057 | 0.002 | 0.001 | 0.001 | 0.000 | 102 | 5.06 |
| 0.2 | 0.000 | 0.001 | 0.028 | 0.009 | 0.002 | 0.007 | 0.118 | 0.003 | 0.002 | 0.002 | 0.000 | 183 | 9.02 |
| 0.4 | 0.000 | 0.002 | 0.039 | 0.014 | 0.002 | 0.009 | 0.182 | 0.005 | 0.003 | 0.004 | 0.001 | 264 | 12.9 |
| 0.6 | 0.000 | 0.003 | 0.038 | 0.015 | 0.003 | 0.010 | 0.237 | 0.006 | 0.005 | 0.005 | 0.001 | 325 | 15.7 |
| 0.8 | 0.000 | 0.003 | 0.029 | 0.014 | 0.003 | 0.010 | 0.262 | 0.006 | 0.007 | 0.005 | 0.001 | 363 | 17.4 |
| 1.0 | 0.001 | 0.004 | 0.020 | 0.013 | 0.003 | 0.011 | 0.287 | 0.006 | 0.008 | 0.005 | 0.001 | 395 | 18.7 |
| 1.2 | 0.001 | 0.006 | 0.013 | 0.014 | 0.004 | 0.012 | 0.329 | 0.006 | 0.006 | 0.006 | 0.001 | 430 | 20 |
| 1.4 | 0.002 | 0.008 | 0.008 | 0.017 | 0.004 | 0.009 | 0.367 | 0.005 | 0.005 | 0.007 | 0.001 | 457 | 21.1 |
| 1.6 | 0.002 | 0.009 | 0.009 | 0.022 | 0.004 | 0.009 | 0.357 | 0.005 | 0.004 | 0.008 | 0.001 | 469 | 21.6 |
| 1.8 | 0.002 | 0.007 | 0.010 | 0.030 | 0.003 | 0.010 | 0.346 | 0.005 | 0.003 | 0.010 | 0.001 | 478 | 22.1 |
| 2.0 | 0.003 | 0.006 | 0.010 | 0.038 | 0.003 | 0.012 | 0.377 | 0.006 | 0.003 | 0.012 | 0.001 | 488 | 22.6 |
| 2.2 | 0.003 | 0.005 | 0.009 | 0.042 | 0.003 | 0.012 | 0.359 | 0.006 | 0.003 | 0.012 | 0.001 | 475 | 22.1 |
| 2.4 | 0.003 | 0.003 | 0.008 | 0.038 | 0.003 | 0.011 | 0.310 | 0.005 | 0.003 | 0.011 | 0.001 | 435 | 20.3 |
| 2.6 | 0.003 | 0.002 | 0.006 | 0.037 | 0.002 | 0.009 | 0.276 | 0.004 | 0.003 | 0.011 | 0.001 | 391 | 18.3 |
| 2.8 | 0.002 | 0.002 | 0.005 | 0.037 | 0.002 | 0.008 | 0.250 | 0.004 | 0.002 | 0.011 | 0.001 | 357 | 16.7 |
| 3.0 | 0.001 | 0.001 | 0.005 | 0.038 | 0.002 | 0.008 | 0.230 | 0.003 | 0.002 | 0.011 | 0.001 | 336 | 15.8 |
| 3.2 | 0.001 | 0.001 | 0.005 | 0.038 | 0.001 | 0.009 | 0.233 | 0.003 | 0.002 | 0.011 | 0.000 | 326 | 15.4 |
| 3.4 | 0.001 | 0.001 | 0.005 | 0.037 | 0.001 | 0.010 | 0.234 | 0.003 | 0.002 | 0.009 | 0.000 | 313 | 14.7 |
| 3.6 | 0.001 | 0.001 | 0.004 | 0.030 | 0.001 | 0.009 | 0.204 | 0.003 | 0.002 | 0.008 | 0.000 | 290 | 13.7 |
| 3.8 | 0.001 | 0.001 | 0.003 | 0.023 | 0.001 | 0.008 | 0.193 | 0.002 | 0.001 | 0.008 | 0.000 | 275 | 13 |
| 4.0 | 0.001 | 0.001 | 0.003 | 0.022 | 0.001 | 0.008 | 0.208 | 0.002 | 0.001 | 0.007 | 0.000 | 274 | 12.9 |
| 4.2 | 0.001 | 0.001 | 0.003 | 0.022 | 0.000 | 0.008 | 0.228 | 0.003 | 0.001 | 0.005 | 0.000 | 271 | 12.8 |
| 4.4 | 0.001 | 0.001 | 0.003 | 0.017 | 0.000 | 0.007 | 0.205 | 0.002 | 0.001 | 0.004 | 0.000 | 244 | 11.5 |
| 4.6 | 0.001 | 0.001 | 0.002 | 0.010 | 0.000 | 0.006 | 0.150 | 0.002 | 0.000 | 0.002 | 0.000 | 198 | 9.33 |
| 4.8 | 0.000 | 0.000 | 0.003 | 0.009 | 0.000 | 0.005 | 0.117 | 0.001 | 0.000 | 0.002 | 0.000 | 158 | 7.49 |
| 5.0 | 0.000 | 0.000 | 0.004 | 0.005 | 0.000 | 0.005 | 0.102 | 0.001 | 0.001 | 0.001 | 0.000 | 130 | 6.28 |
| 5.2 | 0.000 | 0.000 | 0.009 | 0.002 | 0.000 | 0.007 | 0.080 | 0.001 | 0.001 | 0.001 | 0.000 | 107 | 5.31 |
| 5.4 | 0.000 | 0.000 | 0.012 | 0.001 | 0.000 | 0.007 | 0.058 | 0.000 | 0.001 | 0.001 | 0.000 | 84 | 4.28 |
| 5.6 | 0.000 | 0.000 | 0.010 | 0.000 | 0.000 | 0.005 | 0.037 | 0.000 | 0.001 | 0.000 | 0.000 | 61.6 | 3.28 |
| 5.8 | 0.000 | 0.000 | 0.013 | 0.000 | 0.000 | 0.006 | 0.014 | 0.000 | 0.001 | 0.000 | 0.000 | 48.9 | 2.84 |
| 6.0 | 0.000 | 0.000 | 0.028 | 0.000 | 0.000 | 0.013 | 0.007 | 0.000 | 0.002 | 0.000 | 0.000 | 50.8 | 3.21 |
| 6.2 | 0.000 | 0.000 | 0.036 | 0.000 | 0.000 | 0.015 | 0.008 | 0.000 | 0.002 | 0.000 | 0.000 | 61.2 | 3.98 |
| 6.4 | 0.000 | 0.000 | 0.042 | 0.000 | 0.000 | 0.013 | 0.008 | 0.000 | 0.002 | 0.000 | 0.000 | 81.3 | 5.3 |
| 6.6 | 0.000 | 0.000 | 0.080 | 0.001 | 0.000 | 0.019 | 0.014 | 0.001 | 0.002 | 0.000 | 0.000 | 116 | 7.57 |
| 6.8 | 0.000 | 0.000 | 0.117 | 0.001 | 0.000 | 0.024 | 0.022 | 0.001 | 0.004 | 0.000 | 0.000 | 154 | 10 |
| 7.0 | 0.000 | 0.000 | 0.139 | 0.001 | 0.000 | 0.021 | 0.026 | 0.001 | 0.004 | 0.000 | 0.000 | 178 | 11.6 |
| 7.2 | 0.000 | 0.000 | 0.154 | 0.001 | 0.000 | 0.016 | 0.029 | 0.002 | 0.004 | 0.000 | 0.000 | 180 | 11.7 |
| 7.4 | 0.000 | 0.000 | 0.134 | 0.001 | 0.000 | 0.013 | 0.027 | 0.001 | 0.004 | 0.000 | 0.000 | 154 | 9.96 |
| 7.6 | 0.000 | 0.000 | 0.075 | 0.000 | 0.000 | 0.007 | 0.016 | 0.000 | 0.003 | 0.000 | 0.000 | 106 | 6.9 |
| 7.8 | 0.000 | 0.000 | 0.022 | 0.000 | 0.000 | 0.004 | 0.006 | 0.000 | 0.009 | 0.000 | 0.000 | 69.5 | 4.66 |
| 8.0 | 0.000 | 0.000 | 0.007 | 0.000 | 0.000 | 0.008 | 0.004 | 0.000 | 0.034 | 0.000 | 0.000 | 70.8 | 5.02 |
| 8.2 | 0.000 | 0.000 | 0.009 | 0.000 | 0.000 | 0.015 | 0.008 | 0.000 | 0.085 | 0.000 | 0.000 | 98.2 | 7.14 |
| 8.4 | 0.000 | 0.000 | 0.009 | 0.000 | 0.000 | 0.016 | 0.011 | 0.001 | 0.129 | 0.000 | 0.000 | 110 | 8.05 |
| 8.6 | 0.000 | 0.000 | 0.004 | 0.000 | 0.000 | 0.008 | 0.007 | 0.000 | 0.078 | 0.000 | 0.000 | 82.1 | 6.03 |
| 8.8 | 0.000 | 0.000 | 0.001 | 0.000 | 0.000 | 0.003 | 0.001 | 0.000 | 0.013 | 0.000 | 0.000 | 42 | 3.07 |
| 9.0 | 0.000 | 0.000 | 0.000 | 0.000 | 0.000 | 0.009 | 0.000 | 0.000 | 0.001 | 0.000 | 0.000 | 25.1 | 1.77 |
| 9.2 | 0.000 | 0.000 | 0.000 | 0.000 | 0.000 | 0.028 | 0.000 | 0.000 | 0.000 | 0.000 | 0.000 | 32.2 | 2.21 |
| 9.4 | 0.000 | 0.000 | 0.000 | 0.000 | 0.000 | 0.047 | 0.001 | 0.000 | 0.000 | 0.000 | 0.000 | 46.5 | 3.18 |
| 9.6 | 0.000 | 0.000 | 0.000 | 0.000 | 0.000 | 0.044 | 0.001 | 0.000 | 0.000 | 0.000 | 0.000 | 64.7 | 4.4 |
| 9.8 | 0.000 | 0.000 | 0.000 | 0.000 | 0.000 | 0.073 | 0.003 | 0.000 | 0.001 | 0.000 | 0.000 | 100 | 6.8 |
| 10.0 | 0.001 | 0.000 | 0.001 | 0.000 | 0.000 | 0.138 | 0.004 | 0.000 | 0.001 | 0.000 | 0.000 | 149 | 10.1 |
| 10.2 | 0.002 | 0.000 | 0.001 | 0.000 | 0.000 | 0.194 | 0.005 | 0.001 | 0.001 | 0.000 | 0.000 | 177 | 12 |
| 10.4 | 0.001 | 0.000 | 0.000 | 0.000 | 0.000 | 0.142 | 0.004 | 0.000 | 0.001 | 0.000 | 0.000 | 170 | 11.5 |
| 10.6 | 0.000 | 0.000 | 0.000 | 0.000 | 0.000 | 0.094 | 0.003 | 0.000 | 0.001 | 0.000 | 0.000 | 189 | 12.8 |
| 10.8 | 0.000 | 0.000 | 0.002 | 0.001 | 0.001 | 0.197 | 0.003 | 0.000 | 0.001 | 0.000 | 0.001 | 315 | 21.2 |
| 11.0 | 0.001 | 0.000 | 0.005 | 0.004 | 0.002 | 0.511 | 0.005 | 0.001 | 0.004 | 0.001 | 0.002 | 504 | 34 |
| 11.2 | 0.002 | 0.000 | 0.008 | 0.006 | 0.002 | 0.639 | 0.008 | 0.001 | 0.006 | 0.001 | 0.001 | 594 | 40.1 |
| 11.4 | 0.001 | 0.000 | 0.010 | 0.005 | 0.001 | 0.460 | 0.007 | 0.001 | 0.007 | 0.001 | 0.001 | 514 | 34.8 |
| 11.6 | 0.000 | 0.000 | 0.011 | 0.003 | 0.000 | 0.269 | 0.004 | 0.000 | 0.007 | 0.001 | 0.000 | 361 | 24.5 |
| 11.8 | 0.000 | 0.000 | 0.011 | 0.002 | 0.000 | 0.167 | 0.002 | 0.000 | 0.005 | 0.000 | 0.000 | 244 | 16.6 |
| 12.0 | 0.000 | 0.000 | 0.010 | 0.001 | 0.000 | 0.143 | 0.002 | 0.000 | 0.004 | 0.000 | 0.000 | 187 | 12.7 |
| 12.2 | 0.000 | 0.000 | 0.009 | 0.001 | 0.000 | 0.132 | 0.003 | 0.000 | 0.003 | 0.000 | 0.000 | 164 | 11.2 |
| 12.4 | 0.001 | 0.000 | 0.006 | 0.000 | 0.000 | 0.130 | 0.003 | 0.000 | 0.002 | 0.000 | 0.000 | 154 | 10.5 |
| 12.6 | 0.001 | 0.000 | 0.002 | 0.000 | 0.000 | 0.128 | 0.003 | 0.000 | 0.001 | 0.000 | 0.000 | 148 | 10 |
| 12.8 | 0.001 | 0.000 | 0.001 | 0.000 | 0.000 | 0.127 | 0.004 | 0.000 | 0.001 | 0.000 | 0.000 | 140 | 9.5 |
| 13.0 | 0.001 | 0.000 | 0.000 | 0.000 | 0.000 | 0.116 | 0.003 | 0.000 | 0.001 | 0.000 | 0.000 | 125 | 8.52 |
| 13.2 | 0.001 | 0.000 | 0.000 | 0.000 | 0.000 | 0.092 | 0.002 | 0.000 | 0.001 | 0.000 | 0.000 | 103 | 7.02 |
| 13.4 | 0.000 | 0.000 | 0.000 | 0.000 | 0.000 | 0.069 | 0.001 | 0.000 | 0.000 | 0.000 | 0.000 | 76.7 | 5.23 |
| 13.6 | 0.000 | 0.000 | 0.000 | 0.000 | 0.000 | 0.044 | 0.001 | 0.000 | 0.000 | 0.000 | 0.000 | 49.7 | 3.4 |
| 13.8 | 0.000 | 0.000 | 0.000 | 0.000 | 0.000 | 0.019 | 0.000 | 0.000 | 0.000 | 0.000 | 0.000 | 25.7 | 1.76 |
| 14.0 | 0.000 | 0.000 | 0.000 | 0.000 | 0.000 | 0.002 | 0.000 | 0.000 | 0.000 | 0.000 | 0.000 | 9.39 | 0.643 |
| 17.0 | 0.000 | 0.000 | 0.000 | 0.000 | 0.000 | 0.000 | 0.000 | 0.000 | 0.000 | 0.000 | 0.005 | 364 | 14.5 |
| 17.2 | 0.000 | 0.000 | 0.000 | 0.000 | 0.000 | 0.000 | 0.000 | 0.000 | 0.000 | 0.000 | 0.135 | 1410 | 55.7 |
| 17.4 | 0.007 | 0.000 | 0.000 | 0.000 | 0.000 | 0.001 | 0.000 | 0.000 | 0.000 | 0.000 | 0.853 | 3230 | 127 |
| 17.6 | 0.173 | 0.000 | 0.000 | 0.000 | 0.000 | 0.001 | 0.000 | 0.000 | 0.000 | 0.000 | 1.566 | 4510 | 174 |
| 17.8 | 0.840 | 0.000 | 0.000 | 0.000 | 0.000 | 0.002 | 0.001 | 0.000 | 0.000 | 0.000 | 0.805 | 3950 | 148 |
| 18.0 | 0.782 | 0.000 | 0.000 | 0.000 | 0.000 | 0.002 | 0.001 | 0.000 | 0.000 | 0.000 | 0.089 | 2230 | 80 |
| 18.2 | 0.136 | 0.000 | 0.000 | 0.000 | 0.000 | 0.000 | 0.000 | 0.000 | 0.000 | 0.000 | 0.002 | 820 | 27.9 |
| 18.4 | 0.004 | 0.000 | 0.000 | 0.000 | 0.000 | 0.000 | 0.000 | 0.000 | 0.000 | 0.000 | 0.000 | 191 | 6.23 |
| 21.6 | 0.000 | 0.000 | 0.000 | 0.000 | 0.013 | 0.000 | 0.000 | 0.000 | 0.000 | 0.000 | 0.000 | 1250 | 16.5 |
| 21.8 | 0.000 | 0.000 | 0.000 | 0.000 | 0.462 | 0.000 | 0.000 | 0.000 | 0.000 | 0.000 | 0.000 | 4740 | 62.4 |
| 22.0 | 0.000 | 0.000 | 0.000 | 0.000 | 3.345 | 0.000 | 0.000 | 0.000 | 0.000 | 0.000 | 0.000 | 9950 | 131 |
| 22.2 | 0.000 | 0.000 | 0.000 | 0.000 | 5.023 | 0.001 | 0.000 | 0.000 | 0.000 | 0.000 | 0.000 | 11600 | 153 |
| 22.4 | 0.000 | 0.000 | 0.000 | 0.000 | 1.573 | 0.000 | 0.000 | 0.000 | 0.000 | 0.000 | 0.000 | 7490 | 98.7 |
| 22.6 | 0.000 | 0.000 | 0.000 | 0.000 | 0.099 | 0.000 | 0.000 | 0.000 | 0.000 | 0.000 | 0.000 | 2680 | 35.3 |
| 22.8 | 0.000 | 0.000 | 0.000 | 0.000 | 0.001 | 0.000 | 0.000 | 0.000 | 0.000 | 0.000 | 0.000 | 532 | 7 |

The peaks at 1.5 keV are below. A peak's place in LAK is the energy that has the same share of the electrons above it.

| Phase | Binding energy (eV) | In LAK (eV) | Height (b/eV per atom) | Made of |
| --- | --- | --- | --- | --- |
| S7 | 2.0 ± 0.1 | 2.1 | 488 | Te p 81% |
| S7 | 7.1 ± 0.2 | 7.3 | 183 | Sn s 70%, Te p 16%, Te s 11% |
| S7 | 8.4 ± 0.2 | 8.6 | 110 | Pb s 72%, Te s 12% |
| S7 | 11.2 ± 0.1 | 11.3 | 594 | Te s 93% |
| S7 | 17.6 ± 0.3 | 17.9 | 4510 | Pb d 88%, Sr p 12% |
| S7 | 22.2 ± 0.2 | 22.4 | 11600 | Sn d 100% |

### Te, a competing phase

In r²SCAN, on a 7×7×5 mesh, the highest filled level is at 5.4085 eV. The settings and the last cycles are below, and then, as a sample of VASP's projections, those of the highest filled band at the first k-point. The atoms are 3 Te, in that order.

```
ENCUT = 500
ISMEAR = 0
SIGMA = 0.03
METAGGA = R2SCAN
LORBIT = 1
RWIGS = 1.38

       N       E                     dE             d eps       ncg     rms          rms(c)
DAV:   6    -0.762345178621E+02   -0.34434E-05   -0.26975E-06   960   0.126E-02    0.135E-02
DAV:   7    -0.762345175945E+02    0.26760E-06   -0.30034E-07   696   0.425E-03
   1 F= -.76234518E+02 E0= -.76234518E+02  d E =-.225020E-13

band     9 # energy    4.75417133 # occ.  2.00000000
ion      s     py     pz     px    dxy    dyz    dz2    dxz  x2-y2    tot
    1  0.000  0.042  0.012  0.126  0.000  0.001  0.000  0.000  0.001  0.183
    2  0.000  0.168  0.012  0.000  0.002  0.000  0.000  0.001  0.000  0.183
    3  0.000  0.042  0.012  0.126  0.000  0.001  0.000  0.000  0.001  0.183
tot    0.000  0.253  0.037  0.253  0.003  0.001  0.000  0.001  0.003  0.550
```

In LAK, on a 7×7×5 mesh, the highest filled level is at 5.8055 eV. The settings and the last cycles are below, and then, as a sample of VASP's projections, those of the highest filled band at the first k-point. The atoms are 3 Te, in that order.

```
ENCUT = 500
ISMEAR = 0
SIGMA = 0.03
METAGGA = LAK
LORBIT = 1
RWIGS = 1.38

       N       E                     dE             d eps       ncg     rms          rms(c)
DAV:   6     0.929838042892E+02   -0.14883E-04   -0.24862E-05  1328   0.401E-02    0.443E-02
DAV:   7     0.929838020684E+02   -0.22208E-05   -0.35528E-06  1024   0.158E-02
   1 F= 0.92983802E+02 E0= 0.92983802E+02  d E =-.953094E-13

band     9 # energy    5.10135625 # occ.  2.00000000
ion      s     py     pz     px    dxy    dyz    dz2    dxz  x2-y2    tot
    1  0.000  0.042  0.012  0.125  0.000  0.001  0.000  0.000  0.001  0.181
    2  0.000  0.166  0.012  0.000  0.002  0.000  0.000  0.001  0.000  0.181
    3  0.000  0.042  0.012  0.125  0.000  0.001  0.000  0.000  0.001  0.181
tot    0.000  0.250  0.037  0.250  0.003  0.001  0.000  0.001  0.003  0.544
```

The filled states of r²SCAN, per eV and atom, summed from VASP's projections with a Gaussian of standard deviation 0.15 eV, and the two spectra in barns per eV and atom, are below. Rows with next to no filled states are left out.

| Binding energy (eV) | Te s | Te p | Te d | At 1.5 keV | At 6 keV |
| --- | --- | --- | --- | --- | --- |
| -0.4 | 0.000 | 0.002 | 0.000 | 17 | 0.814 |
| -0.2 | 0.002 | 0.027 | 0.001 | 57.1 | 2.73 |
| 0.0 | 0.009 | 0.105 | 0.003 | 128 | 6.13 |
| 0.2 | 0.015 | 0.173 | 0.006 | 222 | 10.6 |
| 0.4 | 0.021 | 0.293 | 0.009 | 325 | 15.4 |
| 0.6 | 0.020 | 0.360 | 0.011 | 425 | 20.1 |
| 0.8 | 0.026 | 0.454 | 0.014 | 521 | 24.7 |
| 1.0 | 0.036 | 0.554 | 0.018 | 586 | 27.8 |
| 1.2 | 0.036 | 0.537 | 0.017 | 581 | 27.6 |
| 1.4 | 0.030 | 0.421 | 0.014 | 521 | 24.8 |
| 1.6 | 0.027 | 0.390 | 0.013 | 465 | 22.1 |
| 1.8 | 0.025 | 0.367 | 0.013 | 424 | 20.1 |
| 2.0 | 0.022 | 0.344 | 0.012 | 374 | 17.8 |
| 2.2 | 0.016 | 0.249 | 0.008 | 315 | 14.9 |
| 2.4 | 0.016 | 0.210 | 0.007 | 281 | 13.4 |
| 2.6 | 0.018 | 0.231 | 0.006 | 299 | 14.3 |
| 2.8 | 0.023 | 0.311 | 0.007 | 352 | 16.7 |
| 3.0 | 0.025 | 0.344 | 0.007 | 406 | 19.3 |
| 3.2 | 0.030 | 0.404 | 0.008 | 442 | 21 |
| 3.4 | 0.025 | 0.394 | 0.007 | 444 | 21.1 |
| 3.6 | 0.021 | 0.353 | 0.006 | 427 | 20.2 |
| 3.8 | 0.023 | 0.371 | 0.007 | 409 | 19.3 |
| 4.0 | 0.016 | 0.309 | 0.006 | 406 | 19.1 |
| 4.2 | 0.014 | 0.355 | 0.007 | 453 | 21.3 |
| 4.4 | 0.018 | 0.551 | 0.011 | 510 | 23.9 |
| 4.6 | 0.012 | 0.456 | 0.008 | 487 | 22.7 |
| 4.8 | 0.008 | 0.339 | 0.005 | 400 | 18.7 |
| 5.0 | 0.008 | 0.286 | 0.004 | 308 | 14.4 |
| 5.2 | 0.005 | 0.191 | 0.002 | 217 | 10.1 |
| 5.4 | 0.002 | 0.105 | 0.001 | 131 | 6.11 |
| 5.6 | 0.001 | 0.046 | 0.000 | 64.5 | 3 |
| 5.8 | 0.000 | 0.006 | 0.000 | 23.4 | 1.09 |
| 8.0 | 0.001 | 0.000 | 0.000 | 5.92 | 0.406 |
| 8.2 | 0.010 | 0.000 | 0.000 | 19.1 | 1.31 |
| 8.4 | 0.037 | 0.001 | 0.000 | 40.3 | 2.76 |
| 8.6 | 0.069 | 0.002 | 0.000 | 57.7 | 3.94 |
| 8.8 | 0.042 | 0.001 | 0.000 | 71.2 | 4.86 |
| 9.0 | 0.079 | 0.003 | 0.000 | 102 | 6.94 |
| 9.2 | 0.143 | 0.006 | 0.000 | 149 | 10.1 |
| 9.4 | 0.161 | 0.008 | 0.001 | 201 | 13.7 |
| 9.6 | 0.229 | 0.011 | 0.001 | 267 | 18.2 |
| 9.8 | 0.305 | 0.014 | 0.001 | 346 | 23.5 |
| 10.0 | 0.389 | 0.016 | 0.002 | 412 | 28 |
| 10.2 | 0.429 | 0.018 | 0.003 | 426 | 29 |
| 10.4 | 0.350 | 0.017 | 0.002 | 362 | 24.6 |
| 10.6 | 0.188 | 0.010 | 0.001 | 261 | 17.7 |
| 10.8 | 0.141 | 0.007 | 0.001 | 200 | 13.6 |
| 11.0 | 0.141 | 0.007 | 0.001 | 219 | 14.9 |
| 11.2 | 0.270 | 0.013 | 0.002 | 298 | 20.2 |
| 11.4 | 0.408 | 0.020 | 0.003 | 346 | 23.5 |
| 11.6 | 0.234 | 0.012 | 0.002 | 314 | 21.3 |
| 11.8 | 0.219 | 0.010 | 0.002 | 280 | 19 |
| 12.0 | 0.261 | 0.012 | 0.002 | 284 | 19.3 |
| 12.2 | 0.242 | 0.011 | 0.001 | 314 | 21.4 |
| 12.4 | 0.332 | 0.014 | 0.002 | 371 | 25.2 |
| 12.6 | 0.402 | 0.016 | 0.002 | 427 | 29.1 |
| 12.8 | 0.426 | 0.016 | 0.002 | 443 | 30.2 |
| 13.0 | 0.387 | 0.013 | 0.001 | 398 | 27.1 |
| 13.2 | 0.264 | 0.008 | 0.001 | 311 | 21.3 |
| 13.4 | 0.193 | 0.005 | 0.001 | 223 | 15.3 |
| 13.6 | 0.132 | 0.003 | 0.000 | 150 | 10.2 |
| 13.8 | 0.074 | 0.001 | 0.000 | 86.6 | 5.94 |
| 14.0 | 0.019 | 0.000 | 0.000 | 38.1 | 2.61 |
| 14.2 | 0.002 | 0.000 | 0.000 | 11.3 | 0.778 |

The peaks at 1.5 keV are below. A peak's place in LAK is the energy that has the same share of the electrons above it.

| Phase | Binding energy (eV) | In LAK (eV) | Height (b/eV per atom) | Made of |
| --- | --- | --- | --- | --- |
| Te | 1.1 ± <0.1 | 1.1 | 593 | Te p 94% |
| Te | 3.3 ± <0.1 | 3.3 | 447 | Te p 94% |
| Te | 4.5 ± <0.1 | 4.5 | 510 | Te p 97% |
| Te | 10.1 ± <0.1 | 10.1 | 429 | Te s 96% |
| Te | 11.4 ± <0.1 | 11.4 | 346 | Te s 95% |
| Te | 12.8 ± <0.1 | 12.8 | 443 | Te s 96% |

### SnTe, a competing phase

In r²SCAN, on a 9×7×7 mesh, the highest filled level is at 5.2665 eV. The settings and the last cycles are below, and then, as a sample of VASP's projections, those of the highest filled band at the first k-point. The atoms are 1 Sn, 1 Te, in that order.

```
ENCUT = 500
ISMEAR = 0
SIGMA = 0.03
METAGGA = R2SCAN
LORBIT = 1
RWIGS = 1.39 1.38

       N       E                     dE             d eps       ncg     rms          rms(c)
DAV:   9    -0.507110951826E+02    0.69477E-05   -0.22781E-07  5137   0.758E-03    0.556E-04
DAV:  10    -0.507110946063E+02    0.57620E-06   -0.57180E-08  4785   0.873E-03
   1 F= -.50711095E+02 E0= -.50711095E+02  d E =-.153643E-25

band    10 # energy    3.19601517 # occ.  2.00000000
ion      s     py     pz     px    dxy    dyz    dz2    dxz  x2-y2  fy3x2   fxyz   fyz2    fz3   fxz2   fzx2    fx3    tot
    1  0.000  0.085  0.000  0.016  0.000  0.000  0.000  0.000  0.001  0.000  0.001  0.001  0.000  0.000  0.004  0.000  0.109
    2  0.000  0.366  0.000  0.070  0.000  0.000  0.000  0.000  0.000  0.000  0.000  0.000  0.000  0.000  0.001  0.000  0.438
tot    0.000  0.451  0.000  0.087  0.000  0.001  0.000  0.000  0.002  0.000  0.001  0.001  0.000  0.000  0.005  0.000  0.548
```

In LAK, on a 9×7×7 mesh, the highest filled level is at 5.6936 eV. The settings and the last cycles are below, and then, as a sample of VASP's projections, those of the highest filled band at the first k-point. The atoms are 1 Sn, 1 Te, in that order.

```
ENCUT = 500
ISMEAR = 0
SIGMA = 0.03
METAGGA = LAK
LORBIT = 1
RWIGS = 1.39 1.38

       N       E                     dE             d eps       ncg     rms          rms(c)
DAV:  10     0.585012283543E+02   -0.79867E-05   -0.36457E-07  5233   0.258E-02    0.131E-03
DAV:  11     0.585012283827E+02    0.28343E-07   -0.43151E-07  4921   0.126E-02
   1 F= 0.58501228E+02 E0= 0.58501228E+02  d E =-.417997E-15

band    10 # energy    3.49054044 # occ.  2.00000000
ion      s     py     pz     px    dxy    dyz    dz2    dxz  x2-y2  fy3x2   fxyz   fyz2    fz3   fxz2   fzx2    fx3    tot
    1  0.000  0.092  0.000  0.014  0.000  0.001  0.000  0.000  0.001  0.000  0.001  0.001  0.000  0.000  0.004  0.000  0.114
    2  0.000  0.371  0.000  0.055  0.000  0.000  0.000  0.000  0.000  0.000  0.000  0.000  0.000  0.000  0.001  0.000  0.428
tot    0.000  0.463  0.000  0.068  0.000  0.001  0.000  0.000  0.002  0.000  0.001  0.001  0.000  0.000  0.006  0.000  0.542
```

The filled states of r²SCAN, per eV and atom, summed from VASP's projections with a Gaussian of standard deviation 0.15 eV, and the two spectra in barns per eV and atom, are below. Rows with next to no filled states are left out.

| Binding energy (eV) | Sn s | Sn p | Sn d | Te s | Te p | Te d | At 1.5 keV | At 6 keV |
| --- | --- | --- | --- | --- | --- | --- | --- | --- |
| -0.2 | 0.003 | 0.001 | 0.000 | 0.001 | 0.004 | 0.000 | 23.3 | 1.19 |
| 0.0 | 0.016 | 0.006 | 0.001 | 0.002 | 0.024 | 0.001 | 55.7 | 2.83 |
| 0.2 | 0.027 | 0.009 | 0.002 | 0.003 | 0.045 | 0.001 | 104 | 5.22 |
| 0.4 | 0.039 | 0.017 | 0.002 | 0.005 | 0.077 | 0.002 | 176 | 8.76 |
| 0.6 | 0.064 | 0.031 | 0.004 | 0.008 | 0.143 | 0.003 | 272 | 13.4 |
| 0.8 | 0.088 | 0.048 | 0.007 | 0.007 | 0.219 | 0.006 | 355 | 17.3 |
| 1.0 | 0.089 | 0.054 | 0.008 | 0.005 | 0.234 | 0.007 | 370 | 17.9 |
| 1.2 | 0.065 | 0.046 | 0.005 | 0.005 | 0.167 | 0.005 | 318 | 15.4 |
| 1.4 | 0.044 | 0.037 | 0.003 | 0.005 | 0.111 | 0.004 | 267 | 12.8 |
| 1.6 | 0.029 | 0.032 | 0.004 | 0.004 | 0.138 | 0.003 | 284 | 13.2 |
| 1.8 | 0.024 | 0.041 | 0.009 | 0.003 | 0.254 | 0.003 | 364 | 16.5 |
| 2.0 | 0.030 | 0.063 | 0.010 | 0.006 | 0.321 | 0.004 | 441 | 19.9 |
| 2.2 | 0.031 | 0.073 | 0.009 | 0.007 | 0.325 | 0.004 | 467 | 21 |
| 2.4 | 0.017 | 0.068 | 0.008 | 0.005 | 0.295 | 0.003 | 455 | 20.4 |
| 2.6 | 0.014 | 0.072 | 0.007 | 0.006 | 0.281 | 0.003 | 449 | 20.1 |
| 2.8 | 0.018 | 0.090 | 0.007 | 0.007 | 0.313 | 0.004 | 457 | 20.5 |
| 3.0 | 0.017 | 0.090 | 0.007 | 0.006 | 0.296 | 0.004 | 451 | 20.3 |
| 3.2 | 0.016 | 0.089 | 0.005 | 0.005 | 0.272 | 0.003 | 427 | 19.3 |
| 3.4 | 0.013 | 0.091 | 0.005 | 0.003 | 0.265 | 0.003 | 393 | 17.7 |
| 3.6 | 0.009 | 0.076 | 0.003 | 0.003 | 0.213 | 0.002 | 351 | 15.9 |
| 3.8 | 0.009 | 0.074 | 0.003 | 0.003 | 0.199 | 0.002 | 314 | 14.2 |
| 4.0 | 0.010 | 0.072 | 0.003 | 0.003 | 0.185 | 0.002 | 275 | 12.4 |
| 4.2 | 0.007 | 0.053 | 0.002 | 0.002 | 0.132 | 0.001 | 226 | 10.3 |
| 4.4 | 0.007 | 0.042 | 0.001 | 0.002 | 0.103 | 0.001 | 189 | 8.65 |
| 4.6 | 0.010 | 0.047 | 0.001 | 0.003 | 0.108 | 0.001 | 169 | 7.81 |
| 4.8 | 0.009 | 0.043 | 0.001 | 0.001 | 0.096 | 0.001 | 144 | 6.73 |
| 5.0 | 0.008 | 0.024 | 0.000 | 0.003 | 0.054 | 0.000 | 108 | 5.23 |
| 5.2 | 0.019 | 0.013 | 0.000 | 0.009 | 0.029 | 0.000 | 76.4 | 4.03 |
| 5.4 | 0.026 | 0.004 | 0.000 | 0.013 | 0.011 | 0.000 | 54.1 | 3.14 |
| 5.6 | 0.018 | 0.001 | 0.000 | 0.009 | 0.004 | 0.000 | 38.4 | 2.4 |
| 5.8 | 0.013 | 0.000 | 0.000 | 0.006 | 0.003 | 0.000 | 36.2 | 2.34 |
| 6.0 | 0.028 | 0.001 | 0.000 | 0.013 | 0.006 | 0.000 | 52.5 | 3.4 |
| 6.2 | 0.049 | 0.001 | 0.000 | 0.021 | 0.011 | 0.000 | 79.4 | 5.13 |
| 6.4 | 0.065 | 0.001 | 0.000 | 0.025 | 0.014 | 0.000 | 110 | 7.1 |
| 6.6 | 0.088 | 0.002 | 0.000 | 0.027 | 0.017 | 0.001 | 151 | 9.77 |
| 6.8 | 0.145 | 0.003 | 0.001 | 0.034 | 0.027 | 0.002 | 211 | 13.6 |
| 7.0 | 0.210 | 0.004 | 0.001 | 0.039 | 0.038 | 0.002 | 278 | 17.9 |
| 7.2 | 0.260 | 0.004 | 0.001 | 0.039 | 0.048 | 0.003 | 339 | 21.9 |
| 7.4 | 0.311 | 0.003 | 0.001 | 0.031 | 0.058 | 0.003 | 387 | 24.8 |
| 7.6 | 0.369 | 0.004 | 0.001 | 0.027 | 0.073 | 0.003 | 392 | 25.1 |
| 7.8 | 0.283 | 0.003 | 0.001 | 0.017 | 0.060 | 0.002 | 321 | 20.5 |
| 8.0 | 0.141 | 0.001 | 0.000 | 0.006 | 0.032 | 0.001 | 205 | 13.1 |
| 8.2 | 0.070 | 0.000 | 0.000 | 0.002 | 0.017 | 0.000 | 104 | 6.58 |
| 8.4 | 0.013 | 0.000 | 0.000 | 0.000 | 0.003 | 0.000 | 39.7 | 2.52 |
| 8.6 | 0.000 | 0.000 | 0.000 | 0.000 | 0.000 | 0.000 | 10.2 | 0.648 |
| 11.0 | 0.000 | 0.000 | 0.000 | 0.010 | 0.000 | 0.000 | 95.4 | 6.36 |
| 11.2 | 0.003 | 0.002 | 0.002 | 0.161 | 0.000 | 0.000 | 298 | 19.9 |
| 11.4 | 0.011 | 0.010 | 0.006 | 0.601 | 0.001 | 0.000 | 565 | 37.8 |
| 11.6 | 0.020 | 0.015 | 0.006 | 0.748 | 0.002 | 0.000 | 694 | 46.6 |
| 11.8 | 0.025 | 0.012 | 0.003 | 0.533 | 0.002 | 0.000 | 613 | 41.3 |
| 12.0 | 0.027 | 0.007 | 0.001 | 0.346 | 0.002 | 0.000 | 447 | 30.2 |
| 12.2 | 0.025 | 0.004 | 0.001 | 0.224 | 0.001 | 0.000 | 307 | 20.9 |
| 12.4 | 0.024 | 0.003 | 0.000 | 0.165 | 0.001 | 0.000 | 215 | 14.6 |
| 12.6 | 0.020 | 0.001 | 0.000 | 0.116 | 0.001 | 0.000 | 148 | 10.1 |
| 12.8 | 0.013 | 0.001 | 0.000 | 0.067 | 0.000 | 0.000 | 89.7 | 6.14 |
| 13.0 | 0.005 | 0.000 | 0.000 | 0.023 | 0.000 | 0.000 | 42.9 | 2.94 |
| 13.2 | 0.001 | 0.000 | 0.000 | 0.003 | 0.000 | 0.000 | 14.4 | 0.99 |
| 21.8 | 0.000 | 0.000 | 0.006 | 0.000 | 0.000 | 0.000 | 1990 | 26.2 |
| 22.0 | 0.000 | 0.000 | 0.476 | 0.000 | 0.000 | 0.000 | 8900 | 117 |
| 22.2 | 0.000 | 0.000 | 6.022 | 0.001 | 0.001 | 0.000 | 21500 | 283 |
| 22.4 | 0.000 | 0.000 | 12.975 | 0.002 | 0.001 | 0.000 | 28100 | 370 |
| 22.6 | 0.000 | 0.000 | 4.759 | 0.001 | 0.001 | 0.000 | 19800 | 261 |
| 22.8 | 0.000 | 0.000 | 0.297 | 0.000 | 0.000 | 0.000 | 7550 | 99.5 |
| 23.0 | 0.000 | 0.000 | 0.003 | 0.000 | 0.000 | 0.000 | 1560 | 20.5 |

The peaks at 1.5 keV are below. A peak's place in LAK is the energy that has the same share of the electrons above it.

| Phase | Binding energy (eV) | In LAK (eV) | Height (b/eV per atom) | Made of |
| --- | --- | --- | --- | --- |
| SnTe | 0.9 ± 0.1 | 1.0 | 373 | Te p 59%, Sn s 20%, Sn p 12% |
| SnTe | 2.2 ± 0.1 | 2.3 | 467 | Te p 72%, Sn p 14% |
| SnTe | 7.5 ± 0.2 | 7.7 | 397 | Sn s 74%, Te p 17% |
| SnTe | 11.6 ± 0.1 | 11.7 | 694 | Te s 93% |
| SnTe | 22.4 ± 0.2 | 22.6 | 28100 | Sn d 100% |

### SnTe2Pb, a competing phase

In r²SCAN, on a 7×7×4 mesh, the highest filled level is at 4.7426 eV. The settings and the last cycles are below, and then, as a sample of VASP's projections, those of the highest filled band at the first k-point. The atoms are 1 Sn, 2 Te, 1 Pb, in that order.

```
ENCUT = 500
ISMEAR = 0
SIGMA = 0.03
METAGGA = R2SCAN
LORBIT = 1
RWIGS = 1.39 1.38 1.45

       N       E                     dE             d eps       ncg     rms          rms(c)
DAV:   9    -0.133158224304E+03    0.11654E-04   -0.36435E-07  2264   0.176E-02    0.976E-04
DAV:  10    -0.133158223893E+03    0.41067E-06   -0.20214E-07  2264   0.141E-02
   1 F= -.13315822E+03 E0= -.13315822E+03  d E =-.355510E-35

band    21 # energy    4.74260014 # occ.  2.00000000
ion      s     py     pz     px    dxy    dyz    dz2    dxz  x2-y2  fy3x2   fxyz   fyz2    fz3   fxz2   fzx2    fx3    tot
    1  0.153  0.000  0.000  0.000  0.000  0.000  0.006  0.000  0.000  0.000  0.000  0.000  0.000  0.000  0.000  0.000  0.159
    2  0.002  0.000  0.170  0.000  0.000  0.000  0.000  0.000  0.000  0.001  0.000  0.000  0.000  0.000  0.000  0.000  0.174
    3  0.002  0.000  0.170  0.000  0.000  0.000  0.000  0.000  0.000  0.001  0.000  0.000  0.000  0.000  0.000  0.000  0.174
    4  0.095  0.000  0.000  0.000  0.000  0.000  0.004  0.000  0.000  0.000  0.000  0.000  0.000  0.000  0.000  0.000  0.099
tot    0.252  0.000  0.341  0.000  0.000  0.000  0.011  0.000  0.000  0.003  0.000  0.000  0.001  0.000  0.000  0.000  0.607
```

In LAK, on a 7×7×4 mesh, the highest filled level is at 5.1650 eV. The settings and the last cycles are below, and then, as a sample of VASP's projections, those of the highest filled band at the first k-point. The atoms are 1 Sn, 2 Te, 1 Pb, in that order.

```
ENCUT = 500
ISMEAR = 0
SIGMA = 0.03
METAGGA = LAK
LORBIT = 1
RWIGS = 1.39 1.38 1.45

       N       E                     dE             d eps       ncg     rms          rms(c)
DAV:  13     0.142936947445E+03   -0.62805E-05   -0.33225E-07  2192   0.151E-02    0.361E-04
DAV:  14     0.142936950354E+03    0.29090E-05   -0.24279E-07  2168   0.183E-02
   1 F= 0.14293695E+03 E0= 0.14293695E+03  d E =-.848746E-14

band    21 # energy    5.16499120 # occ.  2.00000000
ion      s     py     pz     px    dxy    dyz    dz2    dxz  x2-y2  fy3x2   fxyz   fyz2    fz3   fxz2   fzx2    fx3    tot
    1  0.151  0.000  0.000  0.000  0.000  0.000  0.006  0.000  0.000  0.000  0.000  0.000  0.000  0.000  0.000  0.000  0.157
    2  0.002  0.000  0.172  0.000  0.000  0.000  0.000  0.000  0.000  0.001  0.000  0.000  0.000  0.000  0.000  0.000  0.176
    3  0.002  0.000  0.172  0.000  0.000  0.000  0.000  0.000  0.000  0.001  0.000  0.000  0.000  0.000  0.000  0.000  0.176
    4  0.091  0.000  0.000  0.000  0.000  0.000  0.004  0.000  0.000  0.000  0.000  0.000  0.000  0.000  0.000  0.000  0.095
tot    0.246  0.000  0.344  0.000  0.000  0.000  0.010  0.000  0.000  0.003  0.000  0.000  0.001  0.000  0.000  0.000  0.604
```

The filled states of r²SCAN, per eV and atom, summed from VASP's projections with a Gaussian of standard deviation 0.15 eV, and the two spectra in barns per eV and atom, are below. Rows with next to no filled states are left out.

| Binding energy (eV) | Sn s | Sn p | Sn d | Te s | Te p | Te d | Pb s | Pb p | Pb d | At 1.5 keV | At 6 keV |
| --- | --- | --- | --- | --- | --- | --- | --- | --- | --- | --- | --- |
| -0.2 | 0.001 | 0.000 | 0.000 | 0.000 | 0.002 | 0.000 | 0.000 | 0.000 | 0.000 | 14.7 | 0.776 |
| 0.0 | 0.006 | 0.000 | 0.000 | 0.001 | 0.015 | 0.000 | 0.003 | 0.001 | 0.000 | 46.9 | 2.46 |
| 0.2 | 0.020 | 0.002 | 0.001 | 0.002 | 0.055 | 0.001 | 0.008 | 0.002 | 0.001 | 105 | 5.46 |
| 0.4 | 0.033 | 0.003 | 0.001 | 0.004 | 0.099 | 0.001 | 0.009 | 0.006 | 0.002 | 184 | 9.48 |
| 0.6 | 0.047 | 0.006 | 0.002 | 0.005 | 0.161 | 0.003 | 0.013 | 0.013 | 0.004 | 273 | 14 |
| 0.8 | 0.059 | 0.010 | 0.004 | 0.005 | 0.235 | 0.005 | 0.023 | 0.021 | 0.005 | 337 | 17.2 |
| 1.0 | 0.045 | 0.011 | 0.004 | 0.005 | 0.207 | 0.004 | 0.025 | 0.022 | 0.004 | 352 | 17.8 |
| 1.2 | 0.029 | 0.013 | 0.003 | 0.004 | 0.189 | 0.004 | 0.023 | 0.021 | 0.003 | 360 | 17.9 |
| 1.4 | 0.018 | 0.017 | 0.005 | 0.004 | 0.268 | 0.003 | 0.024 | 0.020 | 0.004 | 402 | 19.4 |
| 1.6 | 0.012 | 0.022 | 0.006 | 0.004 | 0.329 | 0.003 | 0.020 | 0.022 | 0.006 | 449 | 21.3 |
| 1.8 | 0.011 | 0.025 | 0.006 | 0.005 | 0.334 | 0.003 | 0.012 | 0.029 | 0.005 | 463 | 21.9 |
| 2.0 | 0.012 | 0.027 | 0.005 | 0.005 | 0.299 | 0.003 | 0.010 | 0.033 | 0.004 | 454 | 21.6 |
| 2.2 | 0.008 | 0.034 | 0.004 | 0.006 | 0.293 | 0.003 | 0.010 | 0.035 | 0.004 | 448 | 21.4 |
| 2.4 | 0.007 | 0.041 | 0.004 | 0.006 | 0.310 | 0.003 | 0.011 | 0.040 | 0.004 | 451 | 21.6 |
| 2.6 | 0.008 | 0.040 | 0.004 | 0.006 | 0.292 | 0.003 | 0.008 | 0.042 | 0.003 | 449 | 21.6 |
| 2.8 | 0.007 | 0.048 | 0.003 | 0.005 | 0.287 | 0.003 | 0.008 | 0.041 | 0.003 | 446 | 21.5 |
| 3.0 | 0.007 | 0.055 | 0.003 | 0.005 | 0.299 | 0.003 | 0.009 | 0.044 | 0.003 | 438 | 21.2 |
| 3.2 | 0.006 | 0.051 | 0.002 | 0.004 | 0.274 | 0.003 | 0.007 | 0.044 | 0.002 | 408 | 19.7 |
| 3.4 | 0.004 | 0.047 | 0.002 | 0.003 | 0.228 | 0.002 | 0.006 | 0.037 | 0.002 | 357 | 17.3 |
| 3.6 | 0.003 | 0.040 | 0.001 | 0.003 | 0.185 | 0.002 | 0.005 | 0.030 | 0.002 | 310 | 15 |
| 3.8 | 0.002 | 0.041 | 0.001 | 0.003 | 0.186 | 0.002 | 0.003 | 0.032 | 0.002 | 274 | 13.3 |
| 4.0 | 0.003 | 0.034 | 0.001 | 0.002 | 0.148 | 0.001 | 0.003 | 0.026 | 0.001 | 232 | 11.3 |
| 4.2 | 0.003 | 0.025 | 0.001 | 0.002 | 0.107 | 0.001 | 0.003 | 0.020 | 0.001 | 189 | 9.21 |
| 4.4 | 0.002 | 0.023 | 0.001 | 0.001 | 0.096 | 0.001 | 0.002 | 0.019 | 0.001 | 156 | 7.65 |
| 4.6 | 0.002 | 0.021 | 0.000 | 0.001 | 0.088 | 0.001 | 0.002 | 0.018 | 0.000 | 127 | 6.22 |
| 4.8 | 0.001 | 0.012 | 0.000 | 0.000 | 0.052 | 0.000 | 0.001 | 0.011 | 0.000 | 92.4 | 4.57 |
| 5.0 | 0.002 | 0.009 | 0.000 | 0.001 | 0.037 | 0.000 | 0.001 | 0.008 | 0.000 | 60.3 | 3.03 |
| 5.2 | 0.002 | 0.004 | 0.000 | 0.002 | 0.016 | 0.000 | 0.001 | 0.004 | 0.000 | 34.6 | 1.8 |
| 5.4 | 0.001 | 0.000 | 0.000 | 0.001 | 0.002 | 0.000 | 0.001 | 0.000 | 0.000 | 20.8 | 1.22 |
| 5.6 | 0.007 | 0.000 | 0.000 | 0.006 | 0.001 | 0.000 | 0.004 | 0.000 | 0.000 | 25.3 | 1.68 |
| 5.8 | 0.020 | 0.000 | 0.000 | 0.015 | 0.004 | 0.000 | 0.009 | 0.000 | 0.000 | 38.9 | 2.64 |
| 6.0 | 0.023 | 0.000 | 0.000 | 0.015 | 0.005 | 0.000 | 0.009 | 0.000 | 0.000 | 48.1 | 3.25 |
| 6.2 | 0.021 | 0.000 | 0.000 | 0.012 | 0.004 | 0.000 | 0.006 | 0.000 | 0.000 | 58.1 | 3.88 |
| 6.4 | 0.037 | 0.000 | 0.000 | 0.017 | 0.008 | 0.000 | 0.005 | 0.001 | 0.000 | 85.4 | 5.65 |
| 6.6 | 0.081 | 0.000 | 0.000 | 0.033 | 0.017 | 0.000 | 0.011 | 0.001 | 0.000 | 127 | 8.39 |
| 6.8 | 0.099 | 0.000 | 0.000 | 0.034 | 0.019 | 0.001 | 0.012 | 0.001 | 0.001 | 168 | 11.1 |
| 7.0 | 0.128 | 0.000 | 0.000 | 0.027 | 0.022 | 0.001 | 0.014 | 0.001 | 0.000 | 214 | 14.1 |
| 7.2 | 0.228 | 0.000 | 0.000 | 0.033 | 0.037 | 0.003 | 0.020 | 0.002 | 0.001 | 251 | 16.5 |
| 7.4 | 0.211 | 0.000 | 0.000 | 0.020 | 0.034 | 0.002 | 0.013 | 0.002 | 0.000 | 231 | 15.2 |
| 7.6 | 0.108 | 0.000 | 0.000 | 0.008 | 0.018 | 0.001 | 0.010 | 0.001 | 0.000 | 159 | 10.5 |
| 7.8 | 0.021 | 0.000 | 0.000 | 0.010 | 0.006 | 0.000 | 0.025 | 0.000 | 0.000 | 104 | 7.1 |
| 8.0 | 0.004 | 0.000 | 0.000 | 0.018 | 0.005 | 0.000 | 0.054 | 0.000 | 0.000 | 112 | 7.97 |
| 8.2 | 0.010 | 0.001 | 0.000 | 0.030 | 0.011 | 0.000 | 0.114 | 0.000 | 0.000 | 183 | 13.3 |
| 8.4 | 0.022 | 0.001 | 0.000 | 0.041 | 0.023 | 0.001 | 0.245 | 0.000 | 0.000 | 285 | 20.8 |
| 8.6 | 0.026 | 0.001 | 0.000 | 0.042 | 0.033 | 0.002 | 0.369 | 0.000 | 0.000 | 338 | 24.8 |
| 8.8 | 0.020 | 0.001 | 0.000 | 0.022 | 0.028 | 0.001 | 0.305 | 0.000 | 0.000 | 282 | 20.7 |
| 9.0 | 0.008 | 0.000 | 0.000 | 0.006 | 0.010 | 0.000 | 0.106 | 0.000 | 0.000 | 157 | 11.5 |
| 9.2 | 0.001 | 0.000 | 0.000 | 0.000 | 0.001 | 0.000 | 0.010 | 0.000 | 0.000 | 54.8 | 4.03 |
| 10.6 | 0.000 | 0.000 | 0.000 | 0.001 | 0.000 | 0.000 | 0.000 | 0.000 | 0.000 | 28.9 | 1.93 |
| 10.8 | 0.000 | 0.000 | 0.000 | 0.024 | 0.000 | 0.000 | 0.000 | 0.000 | 0.000 | 132 | 8.86 |
| 11.0 | 0.002 | 0.002 | 0.001 | 0.247 | 0.000 | 0.000 | 0.003 | 0.002 | 0.003 | 358 | 24 |
| 11.2 | 0.006 | 0.005 | 0.003 | 0.659 | 0.001 | 0.000 | 0.011 | 0.005 | 0.008 | 597 | 40.1 |
| 11.4 | 0.009 | 0.007 | 0.002 | 0.658 | 0.001 | 0.000 | 0.016 | 0.006 | 0.006 | 661 | 44.6 |
| 11.6 | 0.011 | 0.005 | 0.001 | 0.441 | 0.002 | 0.000 | 0.021 | 0.004 | 0.003 | 550 | 37.3 |
| 11.8 | 0.013 | 0.003 | 0.000 | 0.308 | 0.002 | 0.000 | 0.023 | 0.003 | 0.001 | 398 | 27.2 |
| 12.0 | 0.011 | 0.002 | 0.000 | 0.193 | 0.001 | 0.000 | 0.020 | 0.002 | 0.001 | 281 | 19.3 |
| 12.2 | 0.011 | 0.001 | 0.000 | 0.154 | 0.001 | 0.000 | 0.021 | 0.001 | 0.000 | 206 | 14.3 |
| 12.4 | 0.009 | 0.001 | 0.000 | 0.120 | 0.001 | 0.000 | 0.019 | 0.001 | 0.000 | 153 | 10.6 |
| 12.6 | 0.007 | 0.000 | 0.000 | 0.074 | 0.000 | 0.000 | 0.013 | 0.000 | 0.000 | 102 | 7.13 |
| 12.8 | 0.004 | 0.000 | 0.000 | 0.038 | 0.000 | 0.000 | 0.007 | 0.000 | 0.000 | 56.3 | 3.93 |
| 13.0 | 0.001 | 0.000 | 0.000 | 0.007 | 0.000 | 0.000 | 0.001 | 0.000 | 0.000 | 22.9 | 1.6 |
| 13.2 | 0.000 | 0.000 | 0.000 | 0.000 | 0.000 | 0.000 | 0.000 | 0.000 | 0.000 | 6.14 | 0.429 |
| 17.2 | 0.000 | 0.000 | 0.000 | 0.000 | 0.000 | 0.000 | 0.000 | 0.000 | 0.012 | 1640 | 65.3 |
| 17.4 | 0.000 | 0.000 | 0.000 | 0.000 | 0.000 | 0.000 | 0.000 | 0.000 | 0.556 | 6210 | 247 |
| 17.6 | 0.000 | 0.000 | 0.000 | 0.002 | 0.001 | 0.000 | 0.000 | 0.000 | 4.299 | 12700 | 506 |
| 17.8 | 0.000 | 0.000 | 0.000 | 0.004 | 0.002 | 0.000 | 0.000 | 0.000 | 5.795 | 14100 | 562 |
| 18.0 | 0.000 | 0.000 | 0.000 | 0.001 | 0.000 | 0.000 | 0.000 | 0.000 | 1.369 | 8510 | 338 |
| 18.2 | 0.000 | 0.000 | 0.000 | 0.000 | 0.000 | 0.000 | 0.000 | 0.000 | 0.057 | 2780 | 111 |
| 21.8 | 0.000 | 0.000 | 0.005 | 0.000 | 0.000 | 0.000 | 0.000 | 0.000 | 0.000 | 1130 | 14.9 |
| 22.0 | 0.000 | 0.000 | 0.301 | 0.000 | 0.000 | 0.000 | 0.000 | 0.000 | 0.000 | 4840 | 63.7 |
| 22.2 | 0.000 | 0.000 | 3.376 | 0.000 | 0.000 | 0.000 | 0.000 | 0.000 | 0.000 | 11200 | 147 |
| 22.4 | 0.000 | 0.000 | 6.411 | 0.001 | 0.000 | 0.000 | 0.000 | 0.000 | 0.000 | 14000 | 184 |
| 22.6 | 0.000 | 0.000 | 2.065 | 0.000 | 0.000 | 0.000 | 0.000 | 0.000 | 0.000 | 9430 | 124 |
| 22.8 | 0.000 | 0.000 | 0.113 | 0.000 | 0.000 | 0.000 | 0.000 | 0.000 | 0.000 | 3440 | 45.3 |
| 23.0 | 0.000 | 0.000 | 0.001 | 0.000 | 0.000 | 0.000 | 0.000 | 0.000 | 0.000 | 677 | 8.92 |

The peaks at 1.5 keV are below. A peak's place in LAK is the energy that has the same share of the electrons above it.

| Phase | Binding energy (eV) | In LAK (eV) | Height (b/eV per atom) | Made of |
| --- | --- | --- | --- | --- |
| SnTe2Pb | 1.8 ± 0.1 | 1.9 | 463 | Te p 75% |
| SnTe2Pb | 7.2 ± 0.2 | 7.4 | 251 | Sn s 68%, Te p 13%, Te s 12% |
| SnTe2Pb | 8.6 ± 0.2 | 8.8 | 338 | Pb s 74%, Te s 11% |
| SnTe2Pb | 11.4 ± 0.1 | 11.5 | 661 | Te s 91% |
| SnTe2Pb | 17.7 ± 0.3 | 18.0 | 14500 | Pb d 100% |
| SnTe2Pb | 22.4 ± 0.2 | 22.6 | 14000 | Sn d 100% |

### SrTe, a competing phase

In r²SCAN, on a 7×7×7 mesh, the highest filled level is at 3.2871 eV. The settings and the last cycles are below, and then, as a sample of VASP's projections, those of the highest filled band at the first k-point. The atoms are 1 Sr, 1 Te, in that order.

```
ENCUT = 500
ISMEAR = 0
SIGMA = 0.03
METAGGA = R2SCAN
LORBIT = 1
RWIGS = 1.45 1.38

       N       E                     dE             d eps       ncg     rms          rms(c)
DAV:   5    -0.493087345646E+02   -0.15138E-04   -0.26052E-05  1104   0.464E-02    0.868E-02
DAV:   6    -0.493087349453E+02   -0.38071E-06   -0.85438E-07   816   0.657E-03
   1 F= -.49308735E+02 E0= -.49308735E+02  d E =-.343740E-26

band     8 # energy    3.28712175 # occ.  2.00000000
ion      s     py     pz     px    dxy    dyz    dz2    dxz  x2-y2  fy3x2   fxyz   fyz2    fz3   fxz2   fzx2    fx3    tot
    1  0.000  0.003  0.001  0.007  0.000  0.000  0.000  0.000  0.000  0.001  0.000  0.001  0.001  0.002  0.000  0.003  0.018
    2  0.000  0.144  0.039  0.337  0.000  0.000  0.000  0.000  0.000  0.000  0.000  0.000  0.000  0.000  0.000  0.000  0.520
tot    0.000  0.147  0.040  0.344  0.000  0.000  0.000  0.000  0.000  0.001  0.000  0.001  0.001  0.002  0.000  0.003  0.538
```

In LAK, on a 7×7×7 mesh, the highest filled level is at 3.4703 eV. The settings and the last cycles are below, and then, as a sample of VASP's projections, those of the highest filled band at the first k-point. The atoms are 1 Sr, 1 Te, in that order.

```
ENCUT = 500
ISMEAR = 0
SIGMA = 0.03
METAGGA = LAK
LORBIT = 1
RWIGS = 1.45 1.38

       N       E                     dE             d eps       ncg     rms          rms(c)
DAV:  17     0.422549638750E+02   -0.37230E-05   -0.24749E-07   400   0.508E-03    0.560E-02
DAV:  18     0.422549622364E+02   -0.16387E-05   -0.17668E-07   464   0.403E-03
   1 F= 0.42254962E+02 E0= 0.42254962E+02  d E =-.465162E-16

band     8 # energy    3.47026634 # occ.  2.00000000
ion      s     py     pz     px    dxy    dyz    dz2    dxz  x2-y2  fy3x2   fxyz   fyz2    fz3   fxz2   fzx2    fx3    tot
    1  0.000  0.004  0.004  0.004  0.000  0.000  0.000  0.000  0.000  0.001  0.000  0.001  0.002  0.001  0.000  0.001  0.018
    2  0.000  0.171  0.171  0.171  0.000  0.000  0.000  0.000  0.000  0.000  0.000  0.000  0.000  0.000  0.000  0.000  0.512
tot    0.000  0.175  0.175  0.174  0.000  0.000  0.000  0.000  0.000  0.001  0.000  0.001  0.002  0.001  0.000  0.001  0.530
```

The filled states of r²SCAN, per eV and atom, summed from VASP's projections with a Gaussian of standard deviation 0.15 eV, and the two spectra in barns per eV and atom, are below. Rows with next to no filled states are left out.

| Binding energy (eV) | Sr s | Sr p | Sr d | Te s | Te p | At 1.5 keV | At 6 keV |
| --- | --- | --- | --- | --- | --- | --- | --- |
| -0.2 | 0.000 | 0.000 | 0.000 | 0.000 | 0.006 | 22.8 | 1.03 |
| 0.0 | 0.000 | 0.001 | 0.001 | 0.000 | 0.038 | 69.1 | 3.09 |
| 0.2 | 0.000 | 0.003 | 0.004 | 0.000 | 0.117 | 160 | 7.15 |
| 0.4 | 0.000 | 0.006 | 0.011 | 0.000 | 0.212 | 324 | 14.4 |
| 0.6 | 0.001 | 0.014 | 0.030 | 0.001 | 0.451 | 588 | 26 |
| 0.8 | 0.002 | 0.023 | 0.066 | 0.002 | 0.777 | 903 | 39.8 |
| 1.0 | 0.004 | 0.032 | 0.116 | 0.002 | 1.134 | 1080 | 47.5 |
| 1.2 | 0.005 | 0.031 | 0.087 | 0.001 | 0.891 | 959 | 42.1 |
| 1.4 | 0.004 | 0.022 | 0.033 | 0.002 | 0.425 | 664 | 29.2 |
| 1.6 | 0.006 | 0.017 | 0.015 | 0.004 | 0.277 | 464 | 20.5 |
| 1.8 | 0.011 | 0.017 | 0.014 | 0.005 | 0.301 | 428 | 19.2 |
| 2.0 | 0.018 | 0.022 | 0.017 | 0.006 | 0.387 | 461 | 20.9 |
| 2.2 | 0.027 | 0.015 | 0.021 | 0.006 | 0.416 | 439 | 20 |
| 2.4 | 0.020 | 0.006 | 0.013 | 0.003 | 0.247 | 321 | 14.8 |
| 2.6 | 0.011 | 0.002 | 0.006 | 0.001 | 0.114 | 180 | 8.35 |
| 2.8 | 0.005 | 0.000 | 0.002 | 0.000 | 0.044 | 79.4 | 3.7 |
| 3.0 | 0.001 | 0.000 | 0.000 | 0.000 | 0.005 | 26.1 | 1.22 |
| 9.2 | 0.000 | 0.000 | 0.000 | 0.011 | 0.000 | 162 | 10.9 |
| 9.4 | 0.000 | 0.007 | 0.001 | 0.254 | 0.000 | 525 | 35.3 |
| 9.6 | 0.002 | 0.029 | 0.007 | 1.176 | 0.000 | 963 | 64.7 |
| 9.8 | 0.004 | 0.028 | 0.007 | 1.244 | 0.000 | 1020 | 68.7 |
| 10.0 | 0.003 | 0.009 | 0.002 | 0.453 | 0.000 | 654 | 44 |
| 10.2 | 0.001 | 0.002 | 0.000 | 0.113 | 0.000 | 269 | 18.2 |
| 10.4 | 0.000 | 0.000 | 0.000 | 0.016 | 0.000 | 76.6 | 5.18 |
| 10.6 | 0.000 | 0.000 | 0.000 | 0.001 | 0.000 | 15.4 | 1.04 |
| 16.6 | 0.000 | 0.003 | 0.000 | 0.000 | 0.000 | 451 | 13.9 |
| 16.8 | 0.000 | 0.204 | 0.000 | 0.000 | 0.000 | 2110 | 64.8 |
| 17.0 | 0.000 | 2.828 | 0.000 | 0.003 | 0.002 | 5380 | 165 |
| 17.2 | 0.000 | 7.078 | 0.000 | 0.010 | 0.005 | 7460 | 229 |
| 17.4 | 0.000 | 3.250 | 0.000 | 0.007 | 0.002 | 5650 | 174 |
| 17.6 | 0.000 | 0.277 | 0.000 | 0.001 | 0.000 | 2340 | 71.8 |
| 17.8 | 0.000 | 0.004 | 0.000 | 0.000 | 0.000 | 528 | 16.2 |

The peaks at 1.5 keV are below. A peak's place in LAK is the energy that has the same share of the electrons above it.

| Phase | Binding energy (eV) | In LAK (eV) | Height (b/eV per atom) | Made of |
| --- | --- | --- | --- | --- |
| SrTe | 1.0 ± <0.1 | 1.0 | 1080 | Te p 91% |
| SrTe | 9.7 ± <0.1 | 9.7 | 1060 | Te s 95% |
| SrTe | 17.2 ± 0.2 | 17.4 | 7460 | Sr p 100% |

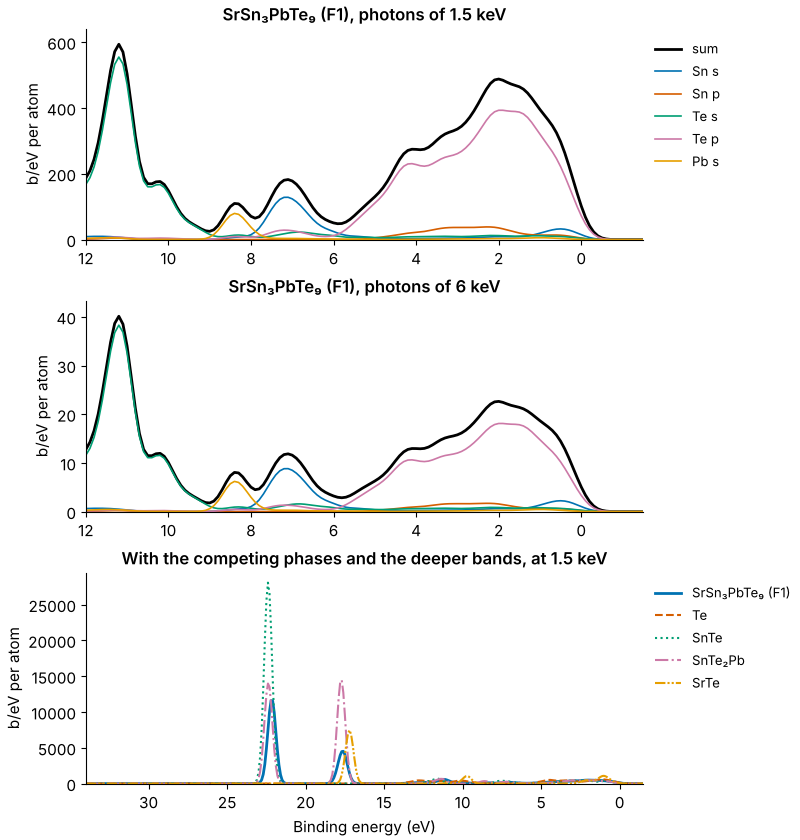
The valence photoemission of SrSn3PbTe9 (F1) in r²SCAN without spin–orbit coupling, by orbital at two photon energies, and beside its competing phases. Each crystal's energies are counted from its own valence top, or Fermi level if it has no gap, and lines are drawn 0.6 eV wide. The first two panels are scaled to the upper band, so a deeper peak may run off them.

### Wall times

Each is the whole time from the start to the converged result. Like runs can differ several times over from one machine to another.

```
VASP, r²SCAN, valence states, SrSn3PbTe9 (S7), 42 atoms, 500 eV, 8×3×2 k-points: 181.6 min on 16 virtual CPU cores (AMD EPYC)
VASP, LAK, valence states, SrSn3PbTe9 (S7), 42 atoms, 500 eV, 8×3×2 k-points: 114.9 min on 16 virtual CPU cores (AMD EPYC)
VASP, r²SCAN, valence states, Te, 3 atoms, 500 eV, 7×7×5 k-points: 0.15 min on 16 virtual CPU cores (Intel(R) Xeon(R) Processor)
VASP, LAK, valence states, Te, 3 atoms, 500 eV, 7×7×5 k-points: 0.32 min on 16 virtual CPU cores (AMD EPYC)
VASP, r²SCAN, valence states, SnTe, 2 atoms, 500 eV, 9×7×7 k-points: 0.62 min on 16 virtual CPU cores (Intel(R) Xeon(R) Processor)
VASP, LAK, valence states, SnTe, 2 atoms, 500 eV, 9×7×7 k-points: 0.68 min on 16 virtual CPU cores (Intel(R) Xeon(R) Processor)
VASP, r²SCAN, valence states, SnTe2Pb, 4 atoms, 500 eV, 7×7×4 k-points: 0.72 min on 16 virtual CPU cores (AMD EPYC)
VASP, LAK, valence states, SnTe2Pb, 4 atoms, 500 eV, 7×7×4 k-points: 1.2 min on 16 virtual CPU cores (AMD EPYC)
VASP, r²SCAN, valence states, SrTe, 2 atoms, 500 eV, 7×7×7 k-points: 0.87 min on 16 virtual CPU cores (AMD EPYC)
VASP, LAK, valence states, SrTe, 2 atoms, 500 eV, 7×7×7 k-points: 0.25 min on 16 virtual CPU cores (AMD EPYC)
```

## X-ray absorption at the K edges of SrSn3PbTe9, polymorph F1

At a K edge an X-ray lifts a 1s electron into the empty states that have p character at the same atom. The edge's place follows the atom's charge, and its shape the neighbours' arrangement, so it is a fingerprint of the site that needs no long-range order. An electron-loss spectrum at small angles has the same shape.

The hole pulls those states down, so it is put in. For each absorbing site a supercell is converged in r²SCAN at a cutoff of 450 eV, with the atoms held and one electron taken from that atom's 1s shell. With that density held, many more bands are found on a mesh at least as fine, and VASP sums the dipole transitions into the imaginary permittivity ε₂. It prints that multiplied by the factor CH_AMPLIFICATION, and the cross-section is σ = ωε₂V/c, with V the supercell's volume.

A transition's energy is the cost of making the hole, plus the empty level's own energy, which in a metal is counted from the Fermi level. That holds a constant of the absorber's PAW file, so only differences between crystals have meaning. The absorbing atom can have a fuller PAW file than the others, with its hole or without, so one supercell's energy and count of electrons can differ from one absorbing element to the next. The holes are made on sites that are picked to differ in the ground state's core levels and in neighbours, and each stands for the sites that are most like it in both. Quadrupole transitions, spin–orbit coupling, vibrations, multiplets and the hole's lifetime are left out.

Ordering of polymorph F1: S7, P1, 42 atoms, standing for orderings with 100% of the polymorph's weight at 300 K. Taken as metals: SrSn3PbTe9.

For reference, Te, SnTe, SnTe2Pb and SrTe are relaxed in the same way and put through the same calculation. They made up the lowest mixture of competing phases at 0 K in the learned potential of the structure search. DFT may favour another mixture, so a sample that split could hold other phases, with other spectra.

### SrSn3PbTe9, polymorph F1, ordering S7

Within 0.02 Å its space group is P1, and its cell of 42 atoms has these vectors in Å, which fix x, y and z: a₁ = (4.4741, -0.0016, -0.0028); a₂ = (0.0156, 13.5622, 0.0339); a₃ = (0.3587, 4.4454, 22.6489). Each atom's number in VASP's tables for this cell (a supercell has its own), its site and its fractional coordinates are:

(This output is printed above, under “Core-level photoemission of SrSn3PbTe9, polymorph F1”.)

(This table is printed above, under “Core-level photoemission of SrSn3PbTe9, polymorph F1”.)

Its holes are made in a supercell of 126 atoms, in which a hole's images lie at least 13.4 Å away. It has no gap, so the electron stays in the cell, at the Fermi level.

The K edge of Sr2 gave nothing, since it ran out of time.

A hole in Sn2's 1s shell, on a 3×3×2 mesh. The settings with the hole are below, and then the last cycles without it and with it.

```
ENCUT = 450
LREAL = Auto
NBANDS = 422
ISMEAR = 0
SIGMA = 0.1
NELECT = 731.0
METAGGA = R2SCAN
ICORELEVEL = 2
CLNT = 2
CLN = 1
CLL = 0
CLZ = 1

       N       E                     dE             d eps       ncg     rms          rms(c)
DAV:  10    -0.342757363887E+04    0.10064E-03   -0.23505E-03 10935   0.854E-02    0.108E-01
DAV:  11    -0.342757358622E+04    0.52653E-04   -0.50750E-04  8460   0.408E-02
   1 F= -.34275736E+04 E0= -.34275033E+04  d E =-.140488E+00
the core state eigenenergies are
  10-  1s -29116.2887  2s  -4412.9951  2p  -3966.8069  3s   -855.1719  3p   -708.1479
       3d   -481.8820  4s   -132.3705  4p    -87.4539

       N       E                     dE             d eps       ncg     rms          rms(c)
DAV:  16    -0.316947769444E+04   -0.19835E-03   -0.13853E-03 10395   0.482E-02    0.174E-01
DAV:  17    -0.316947768517E+04    0.92634E-05   -0.39516E-05  5505   0.152E-02
   1 F= -.31694777E+04 E0= -.31694115E+04  d E =-.132317E+00
```

The transitions use 2700 bands on a 3×3×2 mesh, and are amplified 3e+07 times. These are VASP's rows round the strongest, with the energy in eV on its own scale and ε₂ along xx, yy and zz, cut of the off-diagonal columns, which aren't used:

```
  29013.551806255189      0.222401808278      0.219435628444      0.582047379691
  29013.576587279193      0.202220991188      0.188852927919      0.685805360616
  29013.601368303196      0.214615612506      0.197226691861      0.682440836552
  29013.626149327200      0.281262534360      0.250604402225      0.609285610570
  29013.650930351203      0.422582583404      0.348400952943      0.619389009290
  29013.675711375206      0.560638582974      0.434409407387      0.754745884099
  29013.700492399206      0.565250521688      0.430522024991      0.841472386850
  29013.725273423210      0.435557721682      0.351073058001      0.757417157128
  29013.750054447213      0.309486671267      0.300614195018      0.603533092542
  29013.774835471217      0.266872220777      0.321206128099      0.517108379890
  29013.799616495220      0.252649258621      0.334401875318      0.500758131634
  29013.824397519224      0.206738582574      0.275667058309      0.485346755210
  29013.849178543223      0.147872497678      0.187796691906      0.460912488053
```

In the strongest row the mean of xx, yy and zz is 0.612, so before any further broadening σ = 29013.7 eV × (0.612/3e+07) × 4121 Å³/(ħc = 1973.3 eV Å) = 0.124 Mb, as 1 Å² is 100 Mb. The table's scale differs from the bands' by a constant, and on theirs that row is at 6.30 eV.

With the PAW file's arbitrary constant, the hole changes the energy by (-3169.412) − (-3427.503) = 258.092 eV, and the lowest empty level is at 5.113 eV, with the Fermi level at 5.112. So on the scale with that constant, which isn't the photon's energy, the transitions begin at 258.092 eV. This site stands for Sn1, Sn2, Sn3, Sn4, Sn5, Sn6, Sn7, Sn8, Sn9.

A hole in Te9's 1s shell, on a 3×3×2 mesh. The settings with the hole are below, and then the last cycles without it and with it.

```
ENCUT = 450
LREAL = Auto
NBANDS = 417
ISMEAR = 0
SIGMA = 0.1
METAGGA = R2SCAN
ICORELEVEL = 2
CLNT = 3
CLN = 1
CLL = 0
CLZ = 1
NELECT = 721.0

       N       E                     dE             d eps       ncg     rms          rms(c)
DAV:   9    -0.342758379674E+04   -0.41585E-03   -0.35698E-03  9360   0.726E-02    0.223E-01
DAV:  10    -0.342758367365E+04    0.12309E-03   -0.68017E-04  8220   0.359E-02
   1 F= -.34275837E+04 E0= -.34275136E+04  d E =-.140220E+00
the core state eigenenergies are
  37-  1s -31735.8183  2s  -4885.2020  2p  -4390.8255  3s   -975.8753  3p   -813.9758
       3d   -569.3616  4s   -163.0639  4p   -112.3497  4d    -37.7912

       N       E                     dE             d eps       ncg     rms          rms(c)
DAV:  13    -0.283333435443E+04    0.31754E-03   -0.21306E-03  9210   0.609E-02    0.321E-01
DAV:  14    -0.283333430264E+04    0.51789E-04   -0.47739E-04  7950   0.241E-02
   1 F= -.28333343E+04 E0= -.28332653E+04  d E =-.138058E+00
```

The transitions use 2700 bands on a 3×3×2 mesh, and are amplified 4e+07 times. These are VASP's rows round the strongest, with the energy in eV on its own scale and ε₂ along xx, yy and zz, cut of the off-diagonal columns, which aren't used:

```
  31626.829037342875      0.127041903666      0.162458210471      0.001241803152
  31626.853833500962      0.063490343786      0.067813009932      0.001510436675
  31626.878629659048      0.050632278849      0.047953287016      0.001496581102
  31626.903425817134      0.113311666189      0.124816813910      0.001278684996
  31626.928221975220      0.272322232899      0.302218048116      0.001099821201
  31626.953018133307      0.475196489195      0.498147710444      0.001182670348
  31626.977814291393      0.600981839299      0.583835571745      0.001620019285
  31627.002610449479      0.591787009751      0.539198115633      0.002202422068
  31627.027406607565      0.473888873088      0.420518940512      0.002483033069
  31627.052202765652      0.299799408137      0.268380741794      0.002186964372
  31627.076998923738      0.149752245437      0.140838847348      0.001550198131
  31627.101795081824      0.074362451444      0.079381301134      0.001017331784
  31627.126591239910      0.050037834597      0.063346216173      0.000724210395
```

In the strongest row the mean of xx, yy and zz is 0.395, so before any further broadening σ = 31627.0 eV × (0.395/4e+07) × 4121 Å³/(ħc = 1973.3 eV Å) = 0.0653 Mb, as 1 Å² is 100 Mb. The table's scale differs from the bands' by a constant, and on theirs that row is at 5.68 eV.

With the PAW file's arbitrary constant, the hole changes the energy by (-2833.265) − (-3427.514) = 594.248 eV, and the lowest empty level is at 5.114 eV, with the Fermi level at 5.107. So on the scale with that constant, which isn't the photon's energy, the transitions begin at 594.255 eV. This site stands for Te5, Te8, Te9, Te14, Te17, Te18, Te23, Te26, Te27.

A hole in Te11's 1s shell, on a 3×3×2 mesh. The settings with the hole are below, and then the last cycles without it and with it.

```
ENCUT = 450
LREAL = Auto
NBANDS = 417
ISMEAR = 0
SIGMA = 0.1
METAGGA = R2SCAN
ICORELEVEL = 2
CLNT = 3
CLN = 1
CLL = 0
CLZ = 1
NELECT = 721.0

       N       E                     dE             d eps       ncg     rms          rms(c)
DAV:   9    -0.342758168238E+04    0.38868E-04   -0.37635E-03  9015   0.687E-02    0.224E-01
DAV:  10    -0.342758162087E+04    0.61504E-04   -0.90980E-04  9840   0.364E-02
   1 F= -.34275816E+04 E0= -.34275113E+04  d E =-.140559E+00
the core state eigenenergies are
  37-  1s -31735.2834  2s  -4884.6854  2p  -4390.3066  3s   -975.3769  3p   -813.4773
       3d   -568.8621  4s   -162.5909  4p   -111.8789  4d    -37.3331

       N       E                     dE             d eps       ncg     rms          rms(c)
DAV:  13    -0.283364025668E+04   -0.82688E-03   -0.83902E-03  9135   0.991E-02    0.327E-01
DAV:  14    -0.283364033727E+04   -0.80590E-04   -0.72488E-04  9075   0.406E-02
   1 F= -.28336403E+04 E0= -.28335817E+04  d E =-.117211E+00
```

The transitions use 2700 bands on a 3×3×2 mesh, and are amplified 4e+07 times. These are VASP's rows round the strongest, with the energy in eV on its own scale and ε₂ along xx, yy and zz, cut of the off-diagonal columns, which aren't used:

```
  31629.348192020836      0.131991977339      0.165492614287      0.090985958672
  31629.372987518462      0.105612692672      0.128699394632      0.092759661868
  31629.397783016087      0.085453029764      0.098167896056      0.081408945495
  31629.422578513710      0.091515336071      0.096510608599      0.069163275992
  31629.447374011335      0.138433521666      0.115325992975      0.074373927473
  31629.472169508961      0.208108894888      0.130700992145      0.107861969987
  31629.496965006587      0.241675937857      0.135130114309      0.154647568640
  31629.521760504213      0.212779237949      0.133708500327      0.178869211105
  31629.546556001838      0.163976548846      0.120366908824      0.169630257576
  31629.571351499464      0.127899177306      0.094915418008      0.146051439623
  31629.596146997086      0.097674996186      0.073874082745      0.122048180864
  31629.620942494712      0.071462498028      0.070486359694      0.105309122213
  31629.645737992338      0.057236137412      0.080569018609      0.101575042903
```

In the strongest row the mean of xx, yy and zz is 0.177, so before any further broadening σ = 31629.5 eV × (0.177/4e+07) × 4121 Å³/(ħc = 1973.3 eV Å) = 0.0293 Mb, as 1 Å² is 100 Mb. The table's scale differs from the bands' by a constant, and on theirs that row is at 8.20 eV.

With the PAW file's arbitrary constant, the hole changes the energy by (-2833.582) − (-3427.511) = 593.930 eV, and the lowest empty level is at 5.149 eV, with the Fermi level at 5.129. So on the scale with that constant, which isn't the photon's energy, the transitions begin at 593.949 eV. This site stands for Te1, Te2, Te10, Te11, Te20.

A hole in Te12's 1s shell, on a 3×3×2 mesh. The settings with the hole are below, and then the last cycles without it and with it.

```
ENCUT = 450
LREAL = Auto
NBANDS = 417
ISMEAR = 0
SIGMA = 0.1
METAGGA = R2SCAN
ICORELEVEL = 2
CLNT = 3
CLN = 1
CLL = 0
CLZ = 1
NELECT = 721.0

       N       E                     dE             d eps       ncg     rms          rms(c)
DAV:  10    -0.342758109965E+04    0.50849E-04   -0.14231E-03  9450   0.583E-02    0.142E-01
DAV:  11    -0.342758112088E+04   -0.21231E-04   -0.24610E-04  5430   0.217E-02
   1 F= -.34275811E+04 E0= -.34275111E+04  d E =-.140135E+00
the core state eigenenergies are
  37-  1s -31735.1216  2s  -4884.5350  2p  -4390.1547  3s   -975.2423  3p   -813.3427
       3d   -568.7263  4s   -162.4814  4p   -111.7716  4d    -37.2347

       N       E                     dE             d eps       ncg     rms          rms(c)
DAV:  16    -0.283362590395E+04    0.14589E-03   -0.40230E-04  6720   0.196E-02    0.254E-01
DAV:  17    -0.283362583977E+04    0.64182E-04   -0.36911E-04  6870   0.226E-02
   1 F= -.28336258E+04 E0= -.28335651E+04  d E =-.121547E+00
```

The transitions use 2700 bands on a 3×3×2 mesh, and are amplified 4e+07 times. These are VASP's rows round the strongest, with the energy in eV on its own scale and ε₂ along xx, yy and zz, cut of the off-diagonal columns, which aren't used:

```
  31626.881972725649      0.001024114234      0.000040538638      0.013052353274
  31626.906770656919      0.001400700705      0.000094636789      0.062869629078
  31626.931568588192      0.001339862293      0.000281324908      0.225796733049
  31626.956366519462      0.001075472470      0.000602323035      0.570863822292
  31626.981164450735      0.001281409053      0.000949077744      1.070795023118
  31627.005962382005      0.002151406772      0.001178443060      1.558194820851
  31627.030760313279      0.002904165843      0.001168719890      1.718647323551
  31627.055558244549      0.002676496886      0.000909627300      1.347281273508
  31627.080356175822      0.001871857677      0.000649616335      0.723795175754
  31627.105154107092      0.001434339618      0.000617652738      0.285958850466
  31627.129952038365      0.001466005110      0.000722157644      0.110715678585
  31627.154749969635      0.001830138034      0.000831406458      0.052006418274
  31627.179547900909      0.002851592185      0.000974628960      0.024194567888
```

In the strongest row the mean of xx, yy and zz is 0.574, so before any further broadening σ = 31627.0 eV × (0.574/4e+07) × 4121 Å³/(ħc = 1973.3 eV Å) = 0.0948 Mb, as 1 Å² is 100 Mb. The table's scale differs from the bands' by a constant, and on theirs that row is at 5.73 eV.

With the PAW file's arbitrary constant, the hole changes the energy by (-2833.565) − (-3427.511) = 593.946 eV, and the lowest empty level is at 5.146 eV, with the Fermi level at 5.128. So on the scale with that constant, which isn't the photon's energy, the transitions begin at 593.964 eV. This site stands for Te3, Te12, Te21.

A hole in Te13's 1s shell, on a 3×3×2 mesh. The settings with the hole are below, and then the last cycles without it and with it.

```
ENCUT = 450
LREAL = Auto
NBANDS = 417
ISMEAR = 0
SIGMA = 0.1
METAGGA = R2SCAN
ICORELEVEL = 2
CLNT = 3
CLN = 1
CLL = 0
CLZ = 1
NELECT = 721.0

       N       E                     dE             d eps       ncg     rms          rms(c)
DAV:  10    -0.342758350867E+04    0.49531E-04   -0.13974E-03  9300   0.607E-02    0.143E-01
DAV:  11    -0.342758353383E+04   -0.25164E-04   -0.28715E-04  5940   0.229E-02
   1 F= -.34275835E+04 E0= -.34275134E+04  d E =-.140257E+00
the core state eigenenergies are
  37-  1s -31735.7197  2s  -4885.1085  2p  -4390.7312  3s   -975.7862  3p   -813.8867
       3d   -569.2725  4s   -162.9775  4p   -112.2628  4d    -37.7063

       N       E                     dE             d eps       ncg     rms          rms(c)
DAV:  13    -0.283333497383E+04   -0.23292E-03   -0.23610E-03  9615   0.598E-02    0.266E-01
DAV:  14    -0.283333508046E+04   -0.10663E-03   -0.70741E-04  7860   0.260E-02
   1 F= -.28333351E+04 E0= -.28332703E+04  d E =-.129557E+00
```

The transitions use 2700 bands on a 3×3×2 mesh, and are amplified 4e+07 times. These are VASP's rows round the strongest, with the energy in eV on its own scale and ε₂ along xx, yy and zz, cut of the off-diagonal columns, which aren't used:

```
  31628.595304803250      0.114629105033      0.129637536723      0.090616496083
  31628.620100036307      0.086572560891      0.119605799250      0.077776122821
  31628.644895269368      0.066681407168      0.110412875740      0.069445851618
  31628.669690502429      0.089093170624      0.146978772750      0.067324398222
  31628.694485735487      0.158512638642      0.230038564167      0.077194176534
  31628.719280968548      0.240510193362      0.289191838350      0.096340481260
  31628.744076201609      0.288296246901      0.263165008320      0.108998690046
  31628.768871434670      0.279795244256      0.183185159861      0.104275508998
  31628.793666667727      0.230995128749      0.128158602010      0.090797141271
  31628.818461900788      0.172014442878      0.137002250808      0.084918120759
  31628.843257133849      0.120951640121      0.184616633609      0.087787044354
  31628.868052366906      0.088273796846      0.209758221920      0.087445314054
  31628.892847599967      0.077166623719      0.180684550824      0.080321968408
```

In the strongest row the mean of xx, yy and zz is 0.22, so before any further broadening σ = 31628.7 eV × (0.22/4e+07) × 4121 Å³/(ħc = 1973.3 eV Å) = 0.0364 Mb, as 1 Å² is 100 Mb. The table's scale differs from the bands' by a constant, and on theirs that row is at 7.44 eV.

With the PAW file's arbitrary constant, the hole changes the energy by (-2833.270) − (-3427.513) = 594.243 eV, and the lowest empty level is at 5.111 eV, with the Fermi level at 5.109. So on the scale with that constant, which isn't the photon's energy, the transitions begin at 594.245 eV. This site stands for Te4, Te7, Te13, Te16, Te19, Te22, Te25.

A hole in Te15's 1s shell, on a 3×3×2 mesh. The settings with the hole are below, and then the last cycles without it and with it.

```
ENCUT = 450
LREAL = Auto
NBANDS = 417
ISMEAR = 0
SIGMA = 0.1
METAGGA = R2SCAN
ICORELEVEL = 2
CLNT = 3
CLN = 1
CLL = 0
CLZ = 1
NELECT = 721.0

       N       E                     dE             d eps       ncg     rms          rms(c)
DAV:  10    -0.342758702141E+04   -0.18819E-04   -0.13890E-03  9495   0.475E-02    0.168E-01
DAV:  11    -0.342758702877E+04   -0.73542E-05   -0.17085E-04  5070   0.171E-02
   1 F= -.34275870E+04 E0= -.34275169E+04  d E =-.140193E+00
the core state eigenenergies are
  37-  1s -31737.0761  2s  -4886.4313  2p  -4392.0578  3s   -977.0805  3p   -815.1811
       3d   -570.5680  4s   -164.2349  4p   -113.5177  4d    -38.9423

       N       E                     dE             d eps       ncg     rms          rms(c)
DAV:  13    -0.283217809970E+04    0.14479E-03   -0.82289E-04  9615   0.431E-02    0.216E-01
DAV:  14    -0.283217807651E+04    0.23190E-04   -0.97440E-04  8610   0.449E-02
   1 F= -.28321781E+04 E0= -.28321152E+04  d E =-.125850E+00
```

The transitions use 2700 bands on a 3×3×2 mesh, and are amplified 4e+07 times. These are VASP's rows round the strongest, with the energy in eV on its own scale and ε₂ along xx, yy and zz, cut of the off-diagonal columns, which aren't used:

```
  31626.697821331942      0.046049534734      0.139228881422      0.153401096875
  31626.722615880612      0.039033110038      0.100660081585      0.172500976804
  31626.747410429281      0.083181683902      0.118596855000      0.342745013763
  31626.772204977951      0.195547183589      0.231171167388      1.003306110816
  31626.796999526621      0.306170290836      0.348278842355      2.350571867167
  31626.821794075291      0.303852681449      0.335518717621      3.799219450549
  31626.846588623965      0.194105239786      0.204656596444      4.120834938797
  31626.871383172635      0.091533775847      0.081998967072      2.961570705348
  31626.896177721304      0.084611225990      0.030773220937      1.417825407084
  31626.920972269974      0.220704537503      0.043131176688      0.489062242906
  31626.945766818644      0.507218209519      0.122636094367      0.170186264421
  31626.970561367314      0.824279802785      0.273797568015      0.098312996306
  31626.995355915984      0.935366531690      0.409757468177      0.071328905980
```

In the strongest row the mean of xx, yy and zz is 1.51, so before any further broadening σ = 31626.8 eV × (1.51/4e+07) × 4121 Å³/(ħc = 1973.3 eV Å) = 0.249 Mb, as 1 Å² is 100 Mb. The table's scale differs from the bands' by a constant, and on theirs that row is at 5.55 eV.

With the PAW file's arbitrary constant, the hole changes the energy by (-2832.115) − (-3427.517) = 595.402 eV, and the lowest empty level is at 5.098 eV, with the Fermi level at 5.097. So on the scale with that constant, which isn't the photon's energy, the transitions begin at 595.403 eV. This site stands for Te6, Te15, Te24.

### Te, a competing phase

Within 0.02 Å its space group is P3221, and its cell of 3 atoms has these vectors in Å, which fix x, y and z: a₁ = (4.4850, 0.0000, 0.0000); a₂ = (-2.2425, 3.8841, 0.0000); a₃ = (0.0000, 0.0000, 5.9453). Each atom's number in VASP's tables for this cell (a supercell has its own), its site and its fractional coordinates are:

```
  1 Te1   0.00000 0.26439 0.33333
  2 Te1   0.26439 0.00000 0.66667
  3 Te1   0.73561 0.73561 0.00000
```

| Site | Atoms in the cell | Neighbours (within 1.2 times either atom's nearest, as they are or scaled by covalent radii, with no atom but hydrogen between; a cation among anions lists only those) |
| --- | --- | --- |
| Te1 | 3 | 2 Te at 2.85 Å |

Its holes are made in a supercell of 36 atoms, in which a hole's images lie at least 10.8 Å away. The electron leaves the cell, whose charge a uniform background cancels.

With this electronic permittivity, from r²SCAN for independent particles, the images' energy is 0.048 eV.

```
  frequency dependent      REAL DIELECTRIC FUNCTION (independent particle, no local field effects) density-density
     E(ev)        X           Y           Z
  ------------------------------------------------
    0.000000   38.637443   38.637443   42.075329
```

Only the diagonal is shown and used.

A hole in Te1's 1s shell, on a 2×2×2 mesh. The settings with the hole are below, and then the last cycles without it and with it.

```
ENCUT = 450
LREAL = Auto
NBANDS = 116
ISMEAR = 0
SIGMA = 0.03
METAGGA = R2SCAN
ICORELEVEL = 2
CLNT = 1
CLN = 1
CLL = 0
CLZ = 1
NELECT = 216.0

       N       E                     dE             d eps       ncg     rms          rms(c)
DAV:   5    -0.914723202168E+03    0.76996E-04   -0.13854E-03  2175   0.849E-02    0.199E-01
DAV:   6    -0.914723210907E+03   -0.87383E-05   -0.91815E-05  1440   0.246E-02
   1 F= -.91472321E+03 E0= -.91472321E+03  d E =-.475074E-15
the core state eigenenergies are
   1-  1s -31735.9800  2s  -4885.3511  2p  -4390.9761  3s   -976.0107  3p   -814.1112
       3d   -569.4979  4s   -163.1786  4p   -112.4626  4d    -37.8952

       N       E                     dE             d eps       ncg     rms          rms(c)
DAV:  12    -0.325359302354E+03   -0.17242E-03   -0.15102E-03  2310   0.781E-02    0.226E-01
DAV:  13    -0.325359307482E+03   -0.51283E-05   -0.11805E-04  1890   0.259E-02
   1 F= -.32535931E+03 E0= -.32535931E+03  d E =-.132032E-14
```

The transitions use 840 bands on a 3×3×3 mesh, and are amplified 4e+07 times. These are VASP's rows round the strongest, with the energy in eV on its own scale and ε₂ along xx, yy and zz, cut of the off-diagonal columns, which aren't used:

```
  31627.120084756050      0.004867465379      0.011610556298      0.000416970450
  31627.144692109247      0.036674928675      0.086791172294      0.003478165967
  31627.169299462443      0.175495319480      0.413579886315      0.018549868958
  31627.193906815643      0.542814097737      1.286175748434      0.064539034984
  31627.218514168839      1.118377777068      2.713847390277      0.151874853506
  31627.243121522035      1.611958113844      4.110160483768      0.259556529480
  31627.267728875235      1.754331419790      4.789057443806      0.366408839428
  31627.292336228431      1.601646480132      4.614934066769      0.488667673236
  31627.316943581627      1.339338108398      3.867454135351      0.649973324180
  31627.341550934823      1.040296705781      2.830507004405      0.976021261205
  31627.366158288023      0.806593246482      1.855592985588      1.818066273643
  31627.390765641219      0.770753200222      1.264462972505      3.302850285692
  31627.415372994416      0.833639538607      1.013000576341      4.731870065946
```

In the strongest row the mean of xx, yy and zz is 2.3, so before any further broadening σ = 31627.3 eV × (2.3/4e+07) × 1243 Å³/(ħc = 1973.3 eV Å) = 0.115 Mb, as 1 Å² is 100 Mb. The table's scale differs from the bands' by a constant, and on theirs that row is at 5.97 eV.

With the PAW file's arbitrary constant, the hole changes the energy by (-325.359) − (-914.723) = 589.364 eV, and the lowest empty level is at 5.929 eV. So on the scale with that constant, which isn't the photon's energy, the transitions begin at 595.293 eV. This site stands for Te1.

### SnTe, a competing phase

Within 0.02 Å its space group is R3m, and its cell of 2 atoms has these vectors in Å, which fix x, y and z: a₁ = (-4.4742, 0.0000, 0.0000); a₂ = (2.2371, -3.8748, 0.0000); a₃ = (2.2371, 1.2916, 3.7388). Each atom's number in VASP's tables for this cell (a supercell has its own), its site and its fractional coordinates are:

```
  1 Sn1   0.99898 0.99949 0.99847
  2 Te1   0.04304 0.52152 0.56456
```

| Site | Atoms in the cell | Neighbours (within 1.2 times either atom's nearest, as they are or scaled by covalent radii, with no atom but hydrogen between; a cation among anions lists only those) |
| --- | --- | --- |
| Sn1 | 1 | 6 Te at 3.05–3.34 Å |
| Te1 | 1 | 6 Sn at 3.05–3.34 Å |

Its holes are made in a supercell of 26 atoms, in which a hole's images lie at least 10.0 Å away. The electron leaves the cell, whose charge a uniform background cancels.

With this electronic permittivity, from r²SCAN for independent particles, the images' energy is 0.062 eV.

```
  frequency dependent      REAL DIELECTRIC FUNCTION (independent particle, no local field effects) density-density
     E(ev)        X           Y           Z
  ------------------------------------------------
    0.000000   35.655438   35.655438   35.660066
```

Only the diagonal is shown and used.

A hole in Sn1's 1s shell, on a 3×3×3 mesh. The settings with the hole are below, and then the last cycles without it and with it.

```
ENCUT = 450
LREAL = Auto
NBANDS = 78
ISMEAR = 0
SIGMA = 0.03
NELECT = 140.0
METAGGA = R2SCAN
ICORELEVEL = 2
CLNT = 1
CLN = 1
CLL = 0
CLZ = 1

       N       E                     dE             d eps       ncg     rms          rms(c)
DAV:   7    -0.659170028200E+03    0.29472E-04   -0.21880E-05  1568   0.249E-02    0.108E-02
DAV:   8    -0.659170016904E+03    0.11296E-04   -0.77203E-06  1622   0.593E-02
   1 F= -.65917002E+03 E0= -.65917002E+03  d E =-.594473E-12
the core state eigenenergies are
   1-  1s -29116.4517  2s  -4413.1640  2p  -3966.9755  3s   -855.3409  3p   -708.3169
       3d   -482.0513  4s   -132.5391  4p    -87.6229

       N       E                     dE             d eps       ncg     rms          rms(c)
DAV:  16    -0.405967645411E+03    0.11788E-03   -0.83213E-04  3050   0.163E-01    0.156E-01
DAV:  17    -0.405967663008E+03   -0.17597E-04   -0.71907E-05  1618   0.302E-02
   1 F= -.40596766E+03 E0= -.40596766E+03  d E =-.388989E-18
```

The transitions use 544 bands on a 3×3×3 mesh, and are amplified 3e+07 times. These are VASP's rows round the strongest, with the energy in eV on its own scale and ε₂ along xx, yy and zz, cut of the off-diagonal columns, which aren't used:

```
  29013.056940450777      1.550032773568      1.871964882923      1.666618564691
  29013.081684349436      2.020332219723      2.143891392186      1.632720867049
  29013.106428248098      2.918202050604      2.535082975511      1.969717132020
  29013.131172146757      3.952869130690      3.349064897645      3.050650606515
  29013.155916045420      4.800431007334      4.536127028511      4.830589865057
  29013.180659944079      5.600264421780      5.744801071010      6.704137085827
  29013.205403842741      6.159429344058      6.436677061909      7.438948506020
  29013.230147741404      5.732450322855      6.003939372591      6.220599274864
  29013.254891640063      4.300058425491      4.460193368772      3.909687836792
  29013.279635538725      2.774340952879      2.725690251747      2.145609223382
  29013.304379437384      1.823653165160      1.661046679017      1.557046036612
  29013.329123336047      1.496551789821      1.420236902826      1.644163806864
  29013.353867234706      1.562816902093      1.644735596583      1.682109620525
```

In the strongest row the mean of xx, yy and zz is 6.68, so before any further broadening σ = 29013.2 eV × (6.68/3e+07) × 843 Å³/(ħc = 1973.3 eV Å) = 0.276 Mb, as 1 Å² is 100 Mb. The table's scale differs from the bands' by a constant, and on theirs that row is at 5.80 eV.

With the PAW file's arbitrary constant, the hole changes the energy by (-405.968) − (-659.170) = 253.202 eV, and the lowest empty level is at 5.622 eV. So on the scale with that constant, which isn't the photon's energy, the transitions begin at 258.824 eV. This site stands for Sn1.

A hole in Te1's 1s shell, on a 3×3×3 mesh. The settings with the hole are below, and then the last cycles without it and with it.

```
ENCUT = 450
LREAL = Auto
NBANDS = 73
ISMEAR = 0
SIGMA = 0.03
METAGGA = R2SCAN
ICORELEVEL = 2
CLNT = 2
CLN = 1
CLL = 0
CLZ = 1
NELECT = 130.0

       N       E                     dE             d eps       ncg     rms          rms(c)
DAV:   6    -0.659176525537E+03   -0.22007E-04   -0.30850E-04  2604   0.412E-02    0.194E-02
DAV:   7    -0.659176524405E+03    0.11321E-05   -0.46859E-05  1365   0.176E-02
   1 F= -.65917652E+03 E0= -.65917652E+03  d E =-.586684E-17
the core state eigenenergies are
  14-  1s -31735.9365  2s  -4885.3279  2p  -4390.9503  3s   -976.0096  3p   -814.1101
       3d   -569.4956  4s   -163.2079  4p   -112.4940  4d    -37.9402

       N       E                     dE             d eps       ncg     rms          rms(c)
DAV:  16    -0.697405298595E+02    0.69455E-05   -0.41058E-04  2328   0.484E-02    0.124E-02
DAV:  17    -0.697405509212E+02   -0.21062E-04   -0.20436E-04  2118   0.304E-02
   1 F= -.69740551E+02 E0= -.69740551E+02  d E =-.352369E-13
```

The transitions use 544 bands on a 3×3×3 mesh, and are amplified 4e+07 times. These are VASP's rows round the strongest, with the energy in eV on its own scale and ε₂ along xx, yy and zz, cut of the off-diagonal columns, which aren't used:

```
  31628.862250840819      1.001226094138      1.129769983494      1.640284382975
  31628.886849752904      0.929675037035      1.066977469364      1.522035607303
  31628.911448664989      0.707287064967      0.859399375467      1.069864466379
  31628.936047577074      0.641298693609      0.828177855670      0.755791093677
  31628.960646489159      0.825481750437      1.062496618856      0.823790212822
  31628.985245401243      1.104035566163      1.367656776800      1.104605419984
  31629.009844313328      1.274433228455      1.443956937978      1.225434758774
  31629.034443225413      1.222562698616      1.179563726191      1.001858326961
  31629.059042137498      0.963029031731      0.770957067380      0.638099519751
  31629.083641049583      0.644810018963      0.494654331612      0.402556571665
  31629.108239961668      0.431029755088      0.440873492526      0.338278554024
  31629.132838873753      0.343552078108      0.482893190953      0.352048967408
  31629.157437785838      0.297017089336      0.466220730314      0.364240328808
```

In the strongest row the mean of xx, yy and zz is 1.31, so before any further broadening σ = 31629.0 eV × (1.31/4e+07) × 843 Å³/(ħc = 1973.3 eV Å) = 0.0444 Mb, as 1 Å² is 100 Mb. The table's scale differs from the bands' by a constant, and on theirs that row is at 7.71 eV.

With the PAW file's arbitrary constant, the hole changes the energy by (-69.741) − (-659.177) = 589.436 eV, and the lowest empty level is at 5.712 eV. So on the scale with that constant, which isn't the photon's energy, the transitions begin at 595.148 eV. This site stands for Te1.

### SnTe2Pb, a competing phase

Within 0.02 Å its space group is R-3m, and its cell of 4 atoms has these vectors in Å, which fix x, y and z: a₁ = (-4.5399, 0.0000, 0.0000); a₂ = (2.2700, -3.9317, 0.0000); a₃ = (2.2700, 1.3106, 7.4187). Each atom's number in VASP's tables for this cell (a supercell has its own), its site and its fractional coordinates are:

```
  1 Sn1   0.00000 0.50000 0.50000
  2 Te1   0.50513 0.75257 0.25770
  3 Te1   0.49487 0.24743 0.74230
  4 Pb1   0.00000 0.00000 0.00000
```

(This table is printed above, under “Core-level photoemission of SrSn3PbTe9, polymorph F1”.)

Its holes are made in a supercell of 28 atoms, in which a hole's images lie at least 10.2 Å away. The electron leaves the cell, whose charge a uniform background cancels.

With this electronic permittivity, from r²SCAN for independent particles, the images' energy is 0.065 eV.

(This output is printed above, under “Core-level photoemission of SrSn3PbTe9, polymorph F1”.)

A hole in Sn1's 1s shell, on a 3×3×3 mesh. The settings with the hole are below, and then the last cycles without it and with it.

```
ENCUT = 450
LREAL = Auto
NBANDS = 83
ISMEAR = 0
SIGMA = 0.03
NELECT = 150.0
METAGGA = R2SCAN
ICORELEVEL = 2
CLNT = 1
CLN = 1
CLL = 0
CLZ = 1

       N       E                     dE             d eps       ncg     rms          rms(c)
DAV:   6    -0.934076901694E+03    0.46120E-03   -0.28958E-03  1440   0.108E-01    0.897E-02
DAV:   7    -0.934076918541E+03   -0.16847E-04   -0.25368E-04  1144   0.570E-02
   1 F= -.93407692E+03 E0= -.93407692E+03  d E =-.500914E-20
the core state eigenenergies are
   1-  1s -29116.6149  2s  -4413.3234  2p  -3967.1352  3s   -855.5004  3p   -708.4764
       3d   -482.2104  4s   -132.7019  4p    -87.7866

       N       E                     dE             d eps       ncg     rms          rms(c)
DAV:  17    -0.680634782704E+03   -0.30094E-03   -0.37052E-04  1312   0.112E-01    0.283E-01
DAV:  18    -0.680634782920E+03   -0.21536E-06   -0.79061E-05   920   0.446E-02
   1 F= -.68063478E+03 E0= -.68063478E+03  d E =-.582681E-17
```

The transitions use 608 bands on a 3×3×3 mesh, and are amplified 3e+07 times. These are VASP's rows round the strongest, with the energy in eV on its own scale and ε₂ along xx, yy and zz, cut of the off-diagonal columns, which aren't used:

```
  29012.843040749911      0.103994790785      0.103994790784      0.135947685876
  29012.867787041116      0.448170026783      0.448170026779      0.477033531834
  29012.892533332324      1.276697113179      1.276697113167      1.348386692561
  29012.917279623533      2.593314799164      2.593314799141      2.779478102325
  29012.942025914737      4.205832537972      4.205832537935      4.555914796158
  29012.966772205946      5.946155057324      5.946155057272      6.280754762803
  29012.991518497154      7.235996625689      7.235996625625      7.265234381054
  29013.016264788363      7.089760164385      7.089760164323      6.815680237165
  29013.041011079567      5.583496316548      5.583496316499      5.133415105508
  29013.065757370776      4.200178642915      4.200178642878      3.594638021570
  29013.090503661984      3.745991228688      3.745991228656      3.193633972568
  29013.115249953189      3.451146801706      3.451146801676      3.305457396081
  29013.139996244397      2.527386742061      2.527386742038      2.764863537003
```

In the strongest row the mean of xx, yy and zz is 7.25, so before any further broadening σ = 29013.0 eV × (7.25/3e+07) × 927 Å³/(ħc = 1973.3 eV Å) = 0.329 Mb, as 1 Å² is 100 Mb. The table's scale differs from the bands' by a constant, and on theirs that row is at 5.59 eV.

With the PAW file's arbitrary constant, the hole changes the energy by (-680.635) − (-934.077) = 253.442 eV, and the lowest empty level is at 5.359 eV. So on the scale with that constant, which isn't the photon's energy, the transitions begin at 258.801 eV. This site stands for Sn1.

A hole in Te1's 1s shell, on a 3×3×3 mesh. The settings with the hole are below, and then the last cycles without it and with it.

```
ENCUT = 450
LREAL = Auto
NBANDS = 78
ISMEAR = 0
SIGMA = 0.03
METAGGA = R2SCAN
ICORELEVEL = 2
CLNT = 2
CLN = 1
CLL = 0
CLZ = 1
NELECT = 140.0

       N       E                     dE             d eps       ncg     rms          rms(c)
DAV:   6    -0.934086078502E+03    0.15989E-03   -0.81070E-04  1192   0.572E-02    0.111E-01
DAV:   7    -0.934086091179E+03   -0.12677E-04   -0.76480E-05   730   0.236E-02
   1 F= -.93408609E+03 E0= -.93408609E+03  d E =-.700870E-16
the core state eigenenergies are
   8-  1s -31735.8587  2s  -4885.2537  2p  -4390.8758  3s   -975.9370  3p   -814.0374
       3d   -569.4230  4s   -163.1366  4p   -112.4227  4d    -37.8706

       N       E                     dE             d eps       ncg     rms          rms(c)
DAV:  28    -0.344715114957E+03    0.61297E-04   -0.88137E-05   804   0.347E-02    0.799E-02
DAV:  29    -0.344715131090E+03   -0.16132E-04   -0.21650E-05   582   0.154E-02
   1 F= -.34471513E+03 E0= -.34471513E+03  d E =-.243328E-12
```

The transitions use 592 bands on a 3×3×3 mesh, and are amplified 4e+07 times. These are VASP's rows round the strongest, with the energy in eV on its own scale and ε₂ along xx, yy and zz, cut of the off-diagonal columns, which aren't used:

```
  31628.583459050627      0.017543387389      0.017543387389      0.020359129612
  31628.608051791129      0.031403899727      0.031403899727      0.081687851552
  31628.632644531630      0.104358362421      0.104358362420      0.246790836555
  31628.657237272131      0.307082761539      0.307082761537      0.517399460242
  31628.681830012632      0.764977200561      0.764977200555      0.870629846973
  31628.706422753134      1.512717527548      1.512717527535      1.360696272474
  31628.731015493639      2.160218997119      2.160218997100      1.860039416362
  31628.755608234140      2.112334594953      2.112334594935      1.912118961211
  31628.780200974641      1.416262999844      1.416262999832      1.398395977141
  31628.804793715142      0.736592243924      0.736592243917      0.811974728917
  31628.829386455644      0.451484271581      0.451484271577      0.584186276872
  31628.853979196145      0.410710781823      0.410710781819      0.695746438596
  31628.878571936646      0.361720978282      0.361720978279      0.837796735676
```

In the strongest row the mean of xx, yy and zz is 2.06, so before any further broadening σ = 31628.7 eV × (2.06/4e+07) × 927 Å³/(ħc = 1973.3 eV Å) = 0.0765 Mb, as 1 Å² is 100 Mb. The table's scale differs from the bands' by a constant, and on theirs that row is at 7.43 eV.

With the PAW file's arbitrary constant, the hole changes the energy by (-344.715) − (-934.086) = 589.371 eV, and the lowest empty level is at 5.452 eV. So on the scale with that constant, which isn't the photon's energy, the transitions begin at 594.823 eV. This site stands for Te1.

### SrTe, a competing phase

Within 0.02 Å its space group is Fm-3m, and its cell of 2 atoms has these vectors in Å, which fix x, y and z: a₁ = (0.0000, 3.3363, 3.3363); a₂ = (3.3363, 0.0000, 3.3363); a₃ = (3.3363, 3.3363, 0.0000). Each atom's number in VASP's tables for this cell (a supercell has its own), its site and its fractional coordinates are:

```
  1 Sr1   0.50000 0.50000 0.50000
  2 Te1   0.00000 0.00000 0.00000
```

| Site | Atoms in the cell | Neighbours (within 1.2 times either atom's nearest, as they are or scaled by covalent radii, with no atom but hydrogen between; a cation among anions lists only those) |
| --- | --- | --- |
| Sr1 | 1 | 6 Te at 3.34 Å |
| Te1 | 1 | 6 Sr at 3.34 Å |

Its holes are made in a supercell of 26 atoms, in which a hole's images lie at least 10.6 Å away. The electron leaves the cell, whose charge a uniform background cancels.

With this electronic permittivity, from r²SCAN for independent particles, the images' energy is 0.373 eV.

(This output is printed above, under “Core-level photoemission of SrSn3PbTe9, polymorph F1”.)

A hole in Sr1's 1s shell, on a 2×2×2 mesh. The settings with the hole are below, and then the last cycles without it and with it.

```
ENCUT = 450
LREAL = Auto
NBANDS = 112
ISMEAR = 0
SIGMA = 0.03
METAGGA = R2SCAN
ICORELEVEL = 2
CLNT = 1
CLN = 1
CLL = 0
CLZ = 1
NELECT = 208.0

       N       E                     dE             d eps       ncg     rms          rms(c)
DAV:   6    -0.584397152738E+03    0.25086E-05   -0.26211E-04   824   0.418E-02    0.641E-02
DAV:   7    -0.584397164058E+03   -0.11320E-04   -0.15087E-05   544   0.126E-02
   1 F= -.58439716E+03 E0= -.58439716E+03  d E =-.438635E-23
the core state eigenenergies are
   1-  1s -16011.7601  2s  -2178.6217  2p  -1939.8216  3s   -338.0616  3p   -259.7125
       3d   -129.9686

       N       E                     dE             d eps       ncg     rms          rms(c)
DAV:  26    -0.328528021031E+03    0.29640E-03   -0.11228E-04   744   0.229E-02    0.186E-01
DAV:  27    -0.328527995310E+03    0.25721E-04   -0.10624E-05   544   0.759E-03
   1 F= -.32852800E+03 E0= -.32852800E+03  d E =-.351767E-20
```

The transitions use 656 bands on a 3×3×3 mesh, and are amplified 1e+07 times. These are VASP's rows round the strongest, with the energy in eV on its own scale and ε₂ along xx, yy and zz, cut of the off-diagonal columns, which aren't used:

```
  15941.659989397202      0.096505973450      0.096505973450      0.096505973450
  15941.684839935077      0.113523192913      0.113523192913      0.113523192913
  15941.709690472953      0.147864654237      0.147864654237      0.147864654237
  15941.734541010830      0.221231141290      0.221231141290      0.221231141290
  15941.759391548705      0.341607036683      0.341607036683      0.341607036683
  15941.784242086582      0.460385516590      0.460385516590      0.460385516590
  15941.809092624459      0.498703861141      0.498703861141      0.498703861141
  15941.833943162334      0.431815618255      0.431815618255      0.431815618255
  15941.858793700210      0.330016849274      0.330016849274      0.330016849274
  15941.883644238087      0.266226669306      0.266226669306      0.266226669306
  15941.908494775962      0.230557789825      0.230557789825      0.230557789825
  15941.933345313839      0.202336031404      0.202336031404      0.202336031404
  15941.958195851716      0.194412107091      0.194412107091      0.194412107091
```

In the strongest row the mean of xx, yy and zz is 0.499, so before any further broadening σ = 15941.8 eV × (0.499/1e+07) × 966 Å³/(ħc = 1973.3 eV Å) = 0.0389 Mb, as 1 Å² is 100 Mb. The table's scale differs from the bands' by a constant, and on theirs that row is at 7.74 eV.

With the PAW file's arbitrary constant, the hole changes the energy by (-328.528) − (-584.397) = 255.869 eV, and the lowest empty level is at 4.546 eV. So on the scale with that constant, which isn't the photon's energy, the transitions begin at 260.415 eV. This site stands for Sr1.

A hole in Te1's 1s shell, on a 2×2×2 mesh. The settings with the hole are below, and then the last cycles without it and with it.

```
ENCUT = 450
LREAL = Auto
NBANDS = 112
ISMEAR = 0
SIGMA = 0.03
METAGGA = R2SCAN
ICORELEVEL = 2
CLNT = 2
CLN = 1
CLL = 0
CLZ = 1
NELECT = 208.0

       N       E                     dE             d eps       ncg     rms          rms(c)
DAV:   6    -0.579689601742E+03   -0.45836E-04   -0.21295E-04   992   0.374E-02    0.239E-02
DAV:   7    -0.579689614494E+03   -0.12752E-04   -0.11786E-05   544   0.126E-02
   1 F= -.57968961E+03 E0= -.57968961E+03  d E =-.374603E-21
the core state eigenenergies are
  14-  1s -31736.3336  2s  -4885.7558  2p  -4391.3746  3s   -976.4673  3p   -814.5677
       3d   -569.9515  4s   -163.7093  4p   -112.9994  4d    -38.4681

       N       E                     dE             d eps       ncg     rms          rms(c)
DAV:  13     0.107744822792E+02    0.36015E-04   -0.28799E-04   736   0.314E-02    0.229E-02
DAV:  14     0.107744636014E+02   -0.18678E-04   -0.39431E-05   624   0.181E-02
   1 F= 0.10774464E+02 E0= 0.10774464E+02  d E =-.679753E-23
```

The transitions use 656 bands on a 3×3×3 mesh, and are amplified 4e+07 times. These are VASP's rows round the strongest, with the energy in eV on its own scale and ε₂ along xx, yy and zz, cut of the off-diagonal columns, which aren't used:

```
  31632.009766380685      1.337608571240      1.337608571240      1.337608571240
  31632.034573576399      1.482746664245      1.482746664245      1.482746664245
  31632.059380772116      1.338750174552      1.338750174552      1.338750174552
  31632.084187967834      1.355202574378      1.355202574378      1.355202574378
  31632.108995163551      1.951534735009      1.951534735009      1.951534735009
  31632.133802359269      2.857465212962      2.857465212962      2.857465212962
  31632.158609554986      3.252711549377      3.252711549377      3.252711549377
  31632.183416750704      2.790002124807      2.790002124807      2.790002124807
  31632.208223946422      1.999512238188      1.999512238188      1.999512238188
  31632.233031142139      1.415072844817      1.415072844817      1.415072844817
  31632.257838337857      0.962210280573      0.962210280573      0.962210280573
  31632.282645533574      0.507832363374      0.507832363374      0.507832363374
  31632.307452729288      0.185979276129      0.185979276129      0.185979276129
```

In the strongest row the mean of xx, yy and zz is 3.25, so before any further broadening σ = 31632.2 eV × (3.25/4e+07) × 966 Å³/(ħc = 1973.3 eV Å) = 0.126 Mb, as 1 Å² is 100 Mb. The table's scale differs from the bands' by a constant, and on theirs that row is at 10.86 eV.

With the PAW file's arbitrary constant, the hole changes the energy by (10.774) − (-579.690) = 590.464 eV, and the lowest empty level is at 4.811 eV. So on the scale with that constant, which isn't the photon's energy, the transitions begin at 595.275 eV. This site stands for Te1.

### The spectra

Each is the mean over directions and sites, broadened by a Gaussian of 0.7 eV and a Lorentzian of 0.4 eV. Energies are counted from where the reference's curve first reaches half its greatest height. Two crystals' maxima need not be the same features. So the reference's whole curve is moved, in steps of 0.01 eV up to 4 either way, and scaled, until it fits the other best by least squares, leaving out the last 4 eV. The misfit is the root mean square of what is left, as a share of the curve's own, and the shift is given only where that is under 15%. Transitions are kept up to 20 eV above the lowest empty level, or until bands run out, so an edge with weak low states ends soon after its main peak. A charged cell's images would raise a tightly bound final state by their energy and lower a free one by as much, so they aren't corrected for. The error bar is the largest of the difference between two crystals' image energies, the fit's own uncertainty, taken as half the range of shifts whose misfit is within a tenth of the best, and the spectra's step of 0.05 eV. Sr's edge in SrSn3PbTe9 has no result. Pb's edge in SrSn3PbTe9 wasn't calculated. In S7 these sites' edges stand in for their element's other sites: Sn2 (of 9 sites); Te9, Te11, Te12, Te13 and Te15 (of 27 sites).

#### Sn

The curves' zero, the half height of SnTe's, lies at 258.55 eV on the scale with the file's constant. The cross-sections are in Mb per atom.

| Energy (eV) | SrSn3PbTe9 (F1) | SnTe | SnTe2Pb |
| --- | --- | --- | --- |
| -3.45 | 0.000327 | 0.000327 | 0.000334 |
| -3.20 | 0.00038 | 0.000381 | 0.00039 |
| -2.95 | 0.00044 | 0.000443 | 0.000453 |
| -2.70 | 0.000516 | 0.000519 | 0.000531 |
| -2.45 | 0.000609 | 0.000614 | 0.000628 |
| -2.20 | 0.000729 | 0.000735 | 0.000749 |
| -1.95 | 0.000883 | 0.000893 | 0.000906 |
| -1.70 | 0.00109 | 0.00111 | 0.00112 |
| -1.45 | 0.0014 | 0.00144 | 0.00142 |
| -1.20 | 0.00188 | 0.00197 | 0.00188 |
| -0.95 | 0.00271 | 0.00286 | 0.00263 |
| -0.70 | 0.00426 | 0.00442 | 0.00398 |
| -0.45 | 0.00739 | 0.00762 | 0.00688 |
| -0.20 | 0.0138 | 0.015 | 0.0138 |
| +0.05 | 0.0253 | 0.0287 | 0.0279 |
| +0.30 | 0.0396 | 0.044 | 0.046 |
| +0.55 | 0.0494 | 0.0492 | 0.0549 |
| +0.80 | 0.0492 | 0.0419 | 0.0482 |
| +1.05 | 0.0408 | 0.0319 | 0.0356 |
| +1.30 | 0.0309 | 0.0254 | 0.0267 |
| +1.55 | 0.024 | 0.022 | 0.0222 |
| +1.80 | 0.0203 | 0.0208 | 0.02 |
| +2.05 | 0.0181 | 0.021 | 0.0195 |
| +2.30 | 0.0168 | 0.0209 | 0.02 |
| +2.55 | 0.0159 | 0.0194 | 0.0197 |
| +2.80 | 0.0153 | 0.0171 | 0.0182 |
| +3.05 | 0.0149 | 0.0152 | 0.0168 |
| +3.30 | 0.0146 | 0.0138 | 0.0156 |
| +3.55 | 0.0142 | 0.0126 | 0.0144 |
| +3.80 | 0.0135 | 0.0119 | 0.0134 |
| +4.05 | 0.0132 | 0.0119 | 0.0129 |
| +4.30 | 0.0132 | 0.0122 | 0.0128 |
| +4.55 | 0.013 | 0.0125 | 0.0125 |
| +4.80 | 0.0122 | 0.0123 | 0.0117 |
| +5.05 | 0.011 | 0.0113 | 0.0106 |
| +5.30 | 0.00983 | 0.0101 | 0.00941 |
| +5.55 | 0.00887 | 0.00894 | 0.00847 |
| +5.80 | 0.00807 | 0.0078 | 0.00781 |
| +6.05 | 0.00729 | 0.00645 | 0.00694 |
| +6.30 | 0.00643 | 0.00514 | 0.00568 |
| +6.55 | 0.00551 | 0.00431 | 0.00456 |
| +6.80 | 0.00475 | 0.00425 | 0.0041 |
| +7.05 | 0.00435 | 0.00474 | 0.00429 |
| +7.30 | 0.00427 | 0.00529 | 0.00493 |
| +7.55 | 0.00441 | 0.00547 | 0.00555 |
| +7.80 | 0.00468 | 0.00539 | 0.00572 |
| +8.05 | 0.00513 | 0.00549 | 0.00564 |
| +8.30 | 0.00577 | 0.00583 | 0.00585 |
| +8.55 | 0.00649 | 0.00625 | 0.00634 |
| +8.80 | 0.00707 | 0.0068 | 0.00691 |
| +9.05 | 0.00738 | 0.00756 | 0.00748 |
| +9.30 | 0.00746 | 0.00822 | 0.00788 |
| +9.55 | 0.00746 | 0.00853 | 0.00802 |
| +9.80 | 0.0075 | 0.00858 | 0.00798 |
| +10.05 | 0.00755 | 0.0086 | 0.00785 |
| +10.30 | 0.00753 | 0.00856 | 0.0077 |
| +10.55 | 0.00742 | 0.00821 | 0.0075 |
| +10.80 | 0.00717 | 0.00754 | 0.00712 |
| +11.05 | 0.00681 | 0.00686 | 0.0065 |
| +11.30 | 0.0065 | 0.00659 | 0.00609 |
| +11.55 | 0.00641 | 0.00679 | 0.00636 |
| +11.80 | 0.00663 | 0.00721 | 0.00713 |
| +12.05 | 0.00707 | 0.00753 | 0.00777 |
| +12.30 | 0.00759 | 0.00766 | 0.00799 |
| +12.55 | 0.00809 | 0.0077 | 0.00796 |
| +12.80 | 0.00853 | 0.00781 | 0.00793 |
| +13.05 | 0.00883 | 0.008 | 0.00804 |
| +13.30 | 0.00907 | 0.00815 | 0.00823 |
| +13.55 | 0.0093 | 0.00826 | 0.0085 |
| +13.80 | 0.00938 | 0.00844 | 0.00877 |
| +14.05 | 0.00928 | 0.00877 | 0.00899 |
| +14.30 | 0.00913 | 0.00936 | 0.00937 |
| +14.55 | 0.00906 | 0.00996 | 0.00976 |
| +14.80 | 0.00909 | 0.0101 | 0.00975 |
| +15.05 | 0.00916 | 0.00986 | 0.00949 |
| +15.30 | 0.00912 | 0.00956 | 0.00923 |
| +15.55 | 0.00893 | 0.00936 | 0.00901 |
| +15.80 | 0.00862 | 0.00907 | 0.00885 |
| +16.05 | 0.00827 | 0.0085 | 0.00853 |
| +16.30 | 0.00797 | 0.00782 | 0.00794 |
| +16.55 | 0.00774 | 0.00745 | 0.00733 |
| +16.80 | 0.00759 | 0.00746 | 0.00691 |
| +17.05 | 0.00755 | 0.00758 | 0.00684 |
| +17.30 | 0.00759 | 0.00771 | 0.00728 |
| +17.55 | 0.00768 | 0.00783 | 0.0081 |
| +17.80 | 0.00785 | 0.00796 | 0.0088 |
| +18.05 | 0.00815 | 0.00815 | 0.00902 |
| +18.30 | 0.00845 | 0.0083 | 0.00882 |
| +18.55 |  | 0.0083 | 0.00858 |
| +18.80 |  | 0.00826 | 0.00853 |
| +19.05 |  | 0.0082 | 0.00849 |

#### Te

The curves' zero, the half height of Te's, lies at 594.98 eV on the scale with the file's constant. The cross-sections are in Mb per atom.

| Energy (eV) | SrSn3PbTe9 (F1) | Te | SnTe | SnTe2Pb | SrTe |
| --- | --- | --- | --- | --- | --- |
| -4.05 | 0.0000964 | 0.000159 | 0.0000547 | 0.0000566 | 0 |
| -3.80 | 0.000114 | 0.000183 | 0.0000748 | 0.0000733 | 0 |
| -3.55 | 0.000134 | 0.00021 | 0.0000928 | 0.0000904 | 0 |
| -3.30 | 0.000159 | 0.000242 | 0.000113 | 0.000111 | 0 |
| -3.05 | 0.000189 | 0.00028 | 0.000135 | 0.000134 | 0.0000281 |
| -2.80 | 0.000225 | 0.000325 | 0.00016 | 0.000161 | 0.0000374 |
| -2.55 | 0.000271 | 0.000381 | 0.00019 | 0.000192 | 0.0000488 |
| -2.30 | 0.000331 | 0.000452 | 0.000226 | 0.000231 | 0.000063 |
| -2.05 | 0.000416 | 0.000544 | 0.000273 | 0.000288 | 0.0000768 |
| -1.80 | 0.00055 | 0.000669 | 0.00034 | 0.000379 | 0.0000928 |
| -1.55 | 0.000788 | 0.000845 | 0.000447 | 0.000536 | 0.000113 |
| -1.30 | 0.00125 | 0.00111 | 0.000638 | 0.000762 | 0.000134 |
| -1.05 | 0.00212 | 0.00156 | 0.000932 | 0.000963 | 0.000158 |
| -0.80 | 0.00355 | 0.00239 | 0.00123 | 0.00107 | 0.000189 |
| -0.55 | 0.00537 | 0.0041 | 0.00143 | 0.00119 | 0.000233 |
| -0.30 | 0.00709 | 0.00784 | 0.00171 | 0.0016 | 0.000293 |
| -0.05 | 0.00833 | 0.0154 | 0.00251 | 0.00258 | 0.000392 |
| +0.20 | 0.00951 | 0.026 | 0.0042 | 0.0044 | 0.000566 |
| +0.45 | 0.0113 | 0.0336 | 0.00678 | 0.00701 | 0.000895 |
| +0.70 | 0.0135 | 0.0324 | 0.0098 | 0.00979 | 0.00139 |
| +0.95 | 0.0147 | 0.0258 | 0.0125 | 0.0119 | 0.00202 |
| +1.20 | 0.0147 | 0.0198 | 0.0144 | 0.0134 | 0.00276 |
| +1.45 | 0.014 | 0.0162 | 0.0157 | 0.015 | 0.00373 |
| +1.70 | 0.0131 | 0.0138 | 0.0172 | 0.0171 | 0.0051 |
| +1.95 | 0.0123 | 0.0118 | 0.0187 | 0.0184 | 0.00657 |
| +2.20 | 0.0117 | 0.0101 | 0.0189 | 0.0183 | 0.00766 |
| +2.45 | 0.0113 | 0.00867 | 0.0177 | 0.0176 | 0.00833 |
| +2.70 | 0.0109 | 0.00744 | 0.0162 | 0.0168 | 0.00923 |
| +2.95 | 0.0105 | 0.0063 | 0.0151 | 0.0158 | 0.0108 |
| +3.20 | 0.00986 | 0.00523 | 0.0142 | 0.0146 | 0.0125 |
| +3.45 | 0.00919 | 0.00423 | 0.0134 | 0.0137 | 0.0133 |
| +3.70 | 0.0086 | 0.00338 | 0.0129 | 0.013 | 0.0133 |
| +3.95 | 0.00825 | 0.00281 | 0.0125 | 0.0118 | 0.0128 |
| +4.20 | 0.00803 | 0.00263 | 0.0117 | 0.0102 | 0.0121 |
| +4.45 | 0.00771 | 0.00276 | 0.0106 | 0.00872 | 0.011 |
| +4.70 | 0.00718 | 0.00296 | 0.00926 | 0.00748 | 0.00989 |
| +4.95 | 0.00658 | 0.00298 | 0.00793 | 0.00633 | 0.00944 |
| +5.20 | 0.00607 | 0.00286 | 0.00678 | 0.00547 | 0.0097 |
| +5.45 | 0.00568 | 0.00287 | 0.00597 | 0.00481 | 0.0106 |
| +5.70 | 0.00532 | 0.0031 | 0.00522 | 0.00396 | 0.0129 |
| +5.95 | 0.00498 | 0.00341 | 0.00423 | 0.00302 | 0.0176 |
| +6.20 | 0.00476 | 0.00364 | 0.00319 | 0.00236 | 0.0227 |
| +6.45 | 0.00471 | 0.00382 | 0.00251 | 0.00205 | 0.0235 |
| +6.70 | 0.0048 | 0.00405 | 0.00225 | 0.00199 | 0.0195 |
| +6.95 | 0.00497 | 0.00443 | 0.00228 | 0.00207 | 0.0147 |
| +7.20 | 0.00518 | 0.005 | 0.00243 | 0.00224 | 0.0117 |
| +7.45 | 0.00539 | 0.00567 | 0.00259 | 0.00252 | 0.00986 |
| +7.70 | 0.00556 | 0.00627 | 0.00281 | 0.00298 | 0.00839 |
| +7.95 | 0.00575 | 0.00674 | 0.0032 | 0.00348 | 0.00698 |
| +8.20 | 0.00605 | 0.00709 | 0.00366 | 0.00387 | 0.00582 |
| +8.45 | 0.00643 | 0.00739 | 0.00407 | 0.00425 | 0.00492 |
| +8.70 | 0.00684 | 0.0076 | 0.00456 | 0.00483 | 0.00421 |
| +8.95 | 0.00724 | 0.00762 | 0.00526 | 0.00564 | 0.00369 |
| +9.20 | 0.00759 | 0.00748 | 0.00596 | 0.00649 | 0.00341 |
| +9.45 | 0.0078 | 0.00734 | 0.00646 | 0.00729 | 0.00354 |
| +9.70 | 0.00779 | 0.00726 | 0.00693 | 0.00801 | 0.00411 |
| +9.95 | 0.00764 | 0.00716 | 0.00762 | 0.0084 | 0.00506 |
| +10.20 | 0.0075 | 0.00704 | 0.00823 | 0.00824 | 0.00625 |
| +10.45 | 0.00741 | 0.00703 | 0.00822 | 0.00762 | 0.00707 |
| +10.70 | 0.00731 | 0.00721 | 0.00764 | 0.00694 | 0.00689 |
| +10.95 | 0.00721 | 0.00743 | 0.00708 | 0.00662 | 0.00601 |
| +11.20 | 0.00719 | 0.00754 | 0.00685 | 0.00662 | 0.0053 |
| +11.45 | 0.00724 | 0.00758 | 0.00679 | 0.00661 | 0.00506 |
| +11.70 | 0.0073 | 0.00763 | 0.00672 | 0.00653 | 0.00519 |
| +11.95 | 0.00738 | 0.00775 | 0.00672 | 0.00663 | 0.00547 |
| +12.20 | 0.00752 | 0.00794 | 0.00694 | 0.00705 | 0.00579 |
| +12.45 | 0.00766 | 0.00815 | 0.0074 | 0.00768 | 0.00623 |
| +12.70 | 0.00776 | 0.00831 | 0.00799 | 0.00821 | 0.00681 |
| +12.95 | 0.00784 | 0.00838 | 0.0084 | 0.00842 | 0.0074 |
| +13.20 | 0.00795 | 0.00835 | 0.00843 | 0.00826 | 0.00808 |
| +13.45 | 0.00804 | 0.00835 | 0.00818 | 0.00787 | 0.00899 |
| +13.70 | 0.00806 | 0.00857 | 0.00782 | 0.00757 | 0.00982 |
| +13.95 | 0.00802 | 0.00901 | 0.00762 | 0.00763 | 0.01 |
| +14.20 | 0.00798 | 0.00931 | 0.00779 | 0.0079 | 0.00959 |
| +14.45 | 0.00797 | 0.00929 | 0.00805 | 0.00803 | 0.00902 |
| +14.70 | 0.00796 | 0.00916 | 0.00802 | 0.008 | 0.00866 |
| +14.95 | 0.00796 | 0.00902 | 0.00786 | 0.00802 | 0.00831 |
| +15.20 | 0.00799 | 0.0089 | 0.00791 | 0.00828 | 0.00778 |
| +15.45 | 0.00803 | 0.00883 | 0.00817 | 0.00887 | 0.00725 |
| +15.70 | 0.00807 | 0.0087 | 0.00842 | 0.00949 | 0.00693 |
| +15.95 | 0.00812 | 0.00837 | 0.00857 | 0.00968 | 0.00687 |
| +16.20 | 0.00821 | 0.00803 | 0.00878 | 0.0094 | 0.00699 |
| +16.45 | 0.00831 | 0.0079 | 0.00913 | 0.00913 | 0.00726 |
| +16.70 | 0.00833 | 0.00793 | 0.00939 | 0.00921 | 0.0077 |
| +16.95 | 0.00829 | 0.00796 | 0.0094 | 0.00949 | 0.00805 |
| +17.20 | 0.00824 | 0.00798 | 0.00922 | 0.00961 | 0.00793 |
| +17.45 | 0.0082 | 0.00802 | 0.00903 | 0.00951 | 0.00748 |
| +17.70 | 0.00818 | 0.00811 | 0.00895 | 0.00941 | 0.00717 |
| +17.95 |  | 0.00817 | 0.00908 | 0.00945 | 0.00742 |
| +18.20 |  | 0.00811 | 0.00937 | 0.00956 | 0.00855 |
| +18.45 |  | 0.00801 | 0.00966 | 0.00966 | 0.0106 |
| +18.70 |  | 0.00795 | 0.00977 | 0.0097 | 0.0128 |
| +18.95 |  | 0.00787 | 0.00961 |  | 0.014 |
| +19.20 |  | 0.00771 |  |  | 0.0142 |

| Element | Phase | Fitted shift (eV) | The fit's uncertainty (eV) | Difference of image energies (eV) |
| --- | --- | --- | --- | --- |
| Sn | SrSn3PbTe9 (F1) | +0.10 | 0.04 | 0.06 |
| Sn | SnTe2Pb | +0.04 | 0.02 | 0.00 |

| Element | Phase | Reference | Up to five most prominent maxima, in eV (height in Mb) | Misfit to the reference (%) | Shift that aligns them (eV) |
| --- | --- | --- | --- | --- | --- |
| Sn | SrSn3PbTe9 (F1) | SnTe | +0.6 (0.0506), +13.8 (0.00938) | 9.5 | +0.10 ± 0.06 |
| Sn | SnTe | SnTe | +0.5 (0.0494), +10.1 (0.00861), +14.7 (0.0101) | the reference |  |
| Sn | SnTe2Pb | SnTe | +0.6 (0.0549), +9.6 (0.00802), +14.6 (0.00981) | 6.1 | +0.04 ± 0.05 |
| Te | SrSn3PbTe9 (F1) | Te | +1.1 (0.0148), +9.5 (0.00782) | 40.9 | shapes differ |
| Te | Te | Te | +0.6 (0.0342), +14.3 (0.00933) | the reference |  |
| Te | SnTe | Te | +2.1 (0.019), +10.3 (0.00831), +13.1 (0.00846) | 35.8 | shapes differ |
| Te | SnTe2Pb | Te | +2.1 (0.0185), +10.0 (0.00842), +12.9 (0.00842), +15.9 (0.00969) | 34.3 | shapes differ |
| Te | SrTe | Te | +3.6 (0.0134), +6.4 (0.0239), +10.5 (0.00713), +13.9 (0.0101), +17.0 (0.00807) | 64.4 | shapes differ |

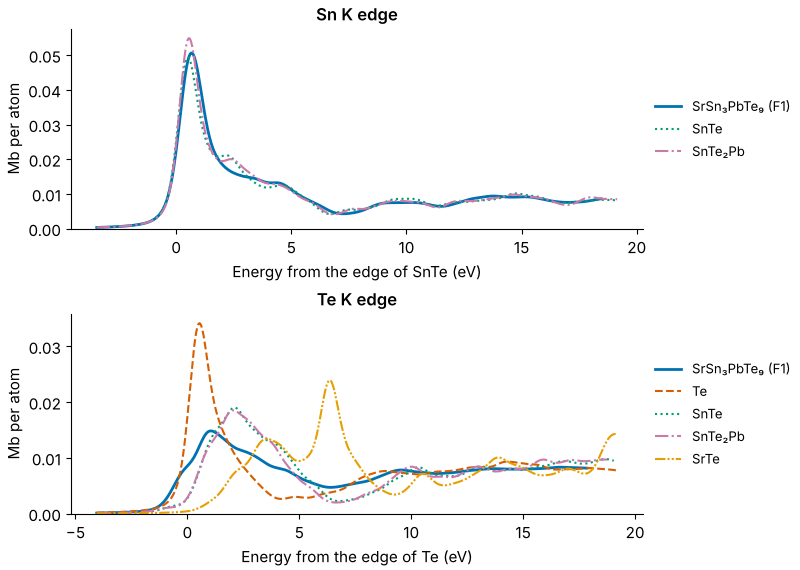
The K edges of a powder of SrSn3PbTe9 (F1) and of its competing phases, with a whole core hole, in r²SCAN. Lines are broadened by a Gaussian of 0.7 eV and a Lorentzian of 0.4 eV. The hole's lifetime isn't included, and would blur a heavy element's edge much more.

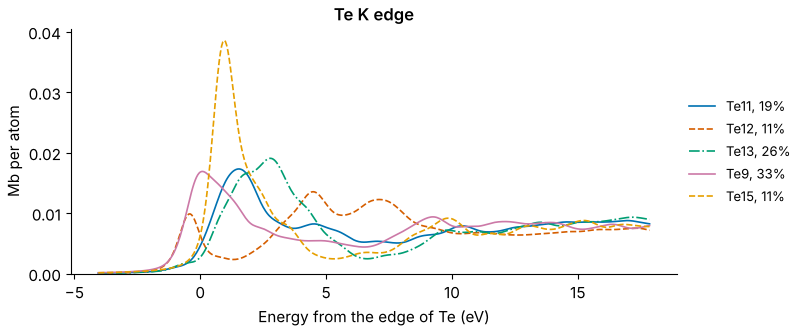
The K edges of single sites of SrSn3PbTe9 (S7), each with the share of the element's atoms that it stands for.

### Wall times

Each is the whole time from the start to the converged result. Like runs can differ several times over from one machine to another.

```
VASP, r²SCAN, ground state, a hole in Sn2's 1s and its K edge, SrSn3PbTe9 (S7), 126 atoms, 450 eV, 3×3×2 k-points, then 2700 bands on 3×3×2: 170.0 min on 60 virtual CPU cores (AMD EPYC)
VASP, r²SCAN, ground state, a hole in Te9's 1s and its K edge, SrSn3PbTe9 (S7), 126 atoms, 450 eV, 3×3×2 k-points, then 2700 bands on 3×3×2: 161.2 min on 60 virtual CPU cores (Intel(R) Xeon(R) Processor)
VASP, r²SCAN, ground state, a hole in Te11's 1s and its K edge, SrSn3PbTe9 (S7), 126 atoms, 450 eV, 3×3×2 k-points, then 2700 bands on 3×3×2: 127.4 min on 60 virtual CPU cores (Intel(R) Xeon(R) Processor)
VASP, r²SCAN, ground state, a hole in Te12's 1s and its K edge, SrSn3PbTe9 (S7), 126 atoms, 450 eV, 3×3×2 k-points, then 2700 bands on 3×3×2: 116.5 min on 60 virtual CPU cores (Intel(R) Xeon(R) Processor)
VASP, r²SCAN, ground state, a hole in Te13's 1s and its K edge, SrSn3PbTe9 (S7), 126 atoms, 450 eV, 3×3×2 k-points, then 2700 bands on 3×3×2: 108.3 min on 60 virtual CPU cores (Intel(R) Xeon(R) Processor)
VASP, r²SCAN, ground state, a hole in Te15's 1s and its K edge, SrSn3PbTe9 (S7), 126 atoms, 450 eV, 3×3×2 k-points, then 2700 bands on 3×3×2: 133.2 min on 60 virtual CPU cores (Intel(R) Xeon(R) Processor)
VASP, r²SCAN, ground state, a hole in Te1's 1s and its K edge, Te, 36 atoms, 450 eV, 2×2×2 k-points, then 840 bands on 3×3×3: 8.4 min on 60 virtual CPU cores (Intel(R) Xeon(R) Processor)
VASP, r²SCAN, ground state, a hole in Sn1's 1s and its K edge, SnTe, 26 atoms, 450 eV, 3×3×3 k-points, then 544 bands on 3×3×3: 16.6 min on 16 virtual CPU cores (AMD EPYC)
VASP, r²SCAN, ground state, a hole in Te1's 1s and its K edge, SnTe, 26 atoms, 450 eV, 3×3×3 k-points, then 544 bands on 3×3×3: 11.9 min on 16 virtual CPU cores (AMD EPYC)
VASP, r²SCAN, ground state, a hole in Sn1's 1s and its K edge, SnTe2Pb, 28 atoms, 450 eV, 3×3×3 k-points, then 608 bands on 3×3×3: 7.2 min on 16 virtual CPU cores (Intel(R) Xeon(R) Processor)
VASP, r²SCAN, ground state, a hole in Te1's 1s and its K edge, SnTe2Pb, 28 atoms, 450 eV, 3×3×3 k-points, then 592 bands on 3×3×3: 10.7 min on 16 virtual CPU cores (AMD EPYC)
VASP, r²SCAN, ground state, a hole in Sr1's 1s and its K edge, SrTe, 26 atoms, 450 eV, 2×2×2 k-points, then 656 bands on 3×3×3: 11.5 min on 16 virtual CPU cores (AMD EPYC)
VASP, r²SCAN, ground state, a hole in Te1's 1s and its K edge, SrTe, 26 atoms, 450 eV, 2×2×2 k-points, then 656 bands on 3×3×3: 8.8 min on 16 virtual CPU cores (Intel(R) Xeon(R) Processor @ 2.80GHz)
```

## Native point defects in polymorph F1 of SrSn₃PbTe₉

### The set-up

The host is state S7, which belongs to polymorph F1. Its space group is P1, with 42 atoms in its smallest cell.

Each defect is put in a supercell of 126 atoms, whose edges are 13.42, 13.56 and 23.08 Å and whose angles are 78.8°, 89.1° and 90.0°. A defect lies 13.42 Å from its nearest image. The supercell's vectors are the rows (3, 0, 0), (0, 1, 0) and (0, 0, 1) in the small cell's. The cell is held at the perfect crystal's size and shape, as suits a dilute defect, and all the atoms move, with no symmetry imposed.

The energies are from VASP in r²SCAN+rVV10, with plane waves to 330 eV and lighter PAW datasets than the crystal's own relaxation had, as is usual for supercells. The supercell's k-mesh is 2×2×1, with a Gaussian smearing of 0.1 eV. The atoms are relaxed on it. A mesh with one more point along each axis then gives the energies that are used, and the difference measures their error. VASP's output for the small cell, with these settings, ended as follows.

```
       N       E                     dE             d eps       ncg     rms          rms(c)
...
DAV:  22    -0.113251131267E+04    0.20684E-02   -0.39605E-03 13420   0.169E-01    0.305E-01
DAV:  23    -0.113251135672E+04   -0.44055E-04   -0.21346E-03 12300   0.664E-02    0.265E-01
DAV:  24    -0.113251131931E+04    0.37417E-04   -0.10784E-04 11940   0.228E-02    0.247E-01
DAV:  25    -0.113251118999E+04    0.12932E-03   -0.42986E-05  9580   0.177E-02    0.239E-01
DAV:  26    -0.113251096001E+04    0.22998E-03   -0.49479E-04 12180   0.595E-02    0.175E-01
DAV:  27    -0.113251098762E+04   -0.27614E-04   -0.34152E-04 11220   0.454E-02    0.146E-01
DAV:  28    -0.113251095490E+04    0.32726E-04   -0.16223E-04 11240   0.285E-02    0.124E-01
DAV:  29    -0.113251094602E+04    0.88742E-05   -0.10818E-04 10510   0.200E-02
   1 F= -.11325109E+04 E0= -.11324751E+04  d E =-.715979E-01

  free  energy   TOTEN  =     -1132.51094602 eV
  energy  without entropy=    -1132.43934815  energy(sigma->0) =    -1132.47514709
```

The perfect supercell's runs took 250 min of wall time on 60 CPU cores. VASP's last iterations for it, and its energy in eV, were these.

```
       N       E                     dE             d eps       ncg     rms          rms(c)
...
DAV:   7    -0.339795593769E+04    0.22016E-02   -0.55832E-02  5985   0.317E-01    0.892E-01
DAV:   8    -0.339795513895E+04    0.79873E-03   -0.18932E-02  6015   0.166E-01    0.510E-01
DAV:   9    -0.339795546039E+04   -0.32144E-03   -0.46319E-03  4575   0.871E-02    0.432E-01
DAV:  10    -0.339795496224E+04    0.49815E-03   -0.10959E-03  4245   0.415E-02    0.303E-01
DAV:  11    -0.339795436154E+04    0.60070E-03   -0.17250E-03  4125   0.587E-02    0.852E-02
DAV:  12    -0.339795441348E+04   -0.51937E-04   -0.12507E-03  4545   0.405E-02
   1 F= -.33979544E+04 E0= -.33979010E+04  d E =-.106875E+00

  free  energy   TOTEN  =     -3397.95441348 eV
  energy  without entropy=    -3397.84753871  energy(sigma->0) =    -3397.90097609
```

With the second sampling of k, which measures the error of the first, it gave this.

```
   1 F= -.33979045E+04 E0= -.33978383E+04  d E =-.132499E+00
```

With these settings the largest force in the small cell was 0.221 eV/Å, so its atoms were relaxed again, which left 0.207 eV/Å on a 8×3×2 mesh. All the work on the small cell took 82 min of wall time on 60 CPU cores. The perfect supercell's energy is −3397.9010 eV, or −26.9675 eV per atom, against −1132.4751/42 = −26.9637 from the small cell on that mesh. On the denser mesh the supercell's is −3397.8383 eV, which is the one that the defects are compared with. The runs have no spin.

A defect's formation energy is

E_f = E_defect − E_perfect − Σ n_i μ_i,

where n_i atoms of element i are added from a reservoir at the chemical potential μ_i. With no gap to speak of in these runs, the electrons screen any charge, so only neutral cells are needed.

### The chemical potentials

The potentials must add up to the crystal's energy, and mustn't be so high that another phase would grow instead. From the competing phases that the structure search had relaxed in its learned potential, those that bound this region were picked, with the pure elements, and calculated with the supercells' settings. Each takes the form that that potential puts lowest at 0 K, or a nearly equal one, so molecular elements are solids or lone molecules with no thermal energy. A phase whose cell had already been relaxed in DFT, for the crystal's stability, keeps that cell, and only its atoms move.

VASP's last line for each phase is this, with the cell that it's for.

```
Pb2Te2          1 F= -.16419163E+03 E0= -.16419163E+03  d E =-.389472E-22
Sr1Te1          1 F= -.44153021E+02 E0= -.44153021E+02  d E =-.465969E-16
Sn1Te1          1 F= -.50148101E+02 E0= -.50148101E+02  d E =-.519474E-34
Pb1             1 F= -.55903597E+02 E0= -.55900415E+02  d E =-.636290E-02
Sr1             1 F= -.14836119E+02 E0= -.14831799E+02  d E =-.864043E-02
Te3             1 F= -.75736764E+02 E0= -.75736744E+02  d E =-.405979E-04
Sn1Te2Pb1       1 F= -.13227360E+03 E0= -.13227360E+03  d E =-.759667E-13
Sn2             1 F= -.48671378E+02 E0= -.48671125E+02  d E =-.505416E-03
```

A phase's energy is its E0 over its atoms, and its formation energy is that less the pure elements' in the same proportions. For the crystal that is −26.9637 − (0.0714 × (−14.8318) + 0.2143 × (−24.3356) + 0.0714 × (−55.9004) + 0.6429 × (−25.2456)) = −0.467 eV per atom.

| Phase | Space group | Energy (eV/atom) | Formation energy (eV/atom) | In the learned potential | Source |
|---|---|---|---|---|---|
| TePb | Fm-3m | −41.0479 | −0.475 | −0.356 | DFT |
| SrTe | Fm-3m | −22.0765 | −2.038 | −2.022 | DFT |
| SnTe | Fm-3m | −25.0741 | −0.283 | −0.312 | DFT |
| Pb | Fm-3m | −55.9004 | 0.000 | 0.000 | DFT |
| Sr | Fm-3m | −14.8318 | 0.000 | 0.000 | DFT |
| Te | P3_221 | −25.2456 | 0.000 | 0.000 | DFT |
| SnTe₂Pb | R-3m | −33.0684 | −0.387 | −0.334 | DFT |
| Sn | Fd-3m | −24.3356 | 0.000 | 0.000 | DFT |
| SrSn₃PbTe₉ | P1 | −26.9637 | −0.467 |  | DFT |

With these settings the crystal lies 15 meV per atom above a mixture of SrTe, SnTe, Te and SnTe₂Pb, so no chemical potentials make it stable. A choice has to be made, and the one made here is to raise every other phase by those 15 meV per atom. The crystal then just touches that mixture, and the potentials can move only as far as the mixture's own can. This describes a metastable crystal that is kept from splitting, and a potential can exceed its pure element's by that much.

Writing Δμ for a potential less the pure element's, the crystal requires 0.0714 Δμ(Sr) + 0.2143 Δμ(Sn) + 0.0714 Δμ(Pb) + 0.6429 Δμ(Te) = −0.467 eV. The region's corners are these, in eV.

| Δμ(Sr) | Δμ(Sn) | Δμ(Pb) | Δμ(Te) | Phases that it touches |
|---|---|---|---|---|
| −4.06 | −0.55 | −0.96 | 0.02 | SrTe, SnTe, Te, SnTe₂Pb |

So the neighbouring phases leave the potentials no room, and there is only one condition, fixed by those rival phases.

### Choosing each defect's site

The small cell has 42 distinct sites, and the widest corners of the atoms' Voronoi cells give 105 distinct voids. Its vectors are (4.474, −0.002, −0.003), (0.016, 13.562, 0.034) and (0.359, 4.445, 22.649) Å.

| Site | Fractional coordinates | In the small cell | Nearest atom (Å) |
|---|---|---|---|
| Sr1 | 0.847 0.773 0.455 | 1 |  |
| Sr2 | 0.848 0.104 0.455 | 1 |  |
| Sr3 | 0.859 0.438 0.458 | 1 |  |
| Sn1 | 0.797 0.240 0.050 | 1 |  |
| Sn2 | 0.823 0.999 0.765 | 1 |  |
| Sn3 | 0.298 0.120 0.907 | 1 |  |
| Sn4 | 0.800 0.571 0.049 | 1 |  |
| Sn5 | 0.303 0.452 0.910 | 1 |  |
| Sn6 | 0.799 0.903 0.048 | 1 |  |
| Sn7 | 0.821 0.670 0.767 | 1 |  |
| Sn8 | 0.303 0.785 0.909 | 1 |  |
| Sn9 | 0.195 0.025 0.192 | 1 |  |
| Pb1 | 0.199 0.351 0.212 | 1 |  |
| Pb2 | 0.820 0.336 0.764 | 1 |  |
| Pb3 | 0.200 0.686 0.211 | 1 |  |
| Te1 | 0.320 0.165 0.765 | 1 |  |
| Te2 | 0.757 0.196 0.179 | 1 |  |
| Te3 | 0.351 0.594 0.494 | 1 |  |
| Te4 | 0.809 0.290 0.905 | 1 |  |
| Te5 | 0.909 0.980 0.331 | 1 |  |
| Te6 | 0.355 0.882 0.621 | 1 |  |
| Te7 | 0.300 0.409 0.046 | 1 |  |
| Te8 | 0.791 0.717 0.621 | 1 |  |
| Te9 | 0.335 0.813 0.336 | 1 |  |
| Te10 | 0.323 0.510 0.764 | 1 |  |
| Te11 | 0.758 0.530 0.178 | 1 |  |
| Te12 | 0.346 0.926 0.494 | 1 |  |
| Te13 | 0.810 0.624 0.903 | 1 |  |
| Te14 | 0.828 0.313 0.339 | 1 |  |
| Te15 | 0.290 0.217 0.619 | 1 |  |
| Te16 | 0.300 0.741 0.045 | 1 |  |
| Te17 | 0.860 0.052 0.621 | 1 |  |
| Te18 | 0.337 0.143 0.337 | 1 |  |
| Te19 | 0.324 0.837 0.764 | 1 |  |
| Te20 | 0.757 0.864 0.177 | 1 |  |
| Te21 | 0.350 0.258 0.494 | 1 |  |
| Te22 | 0.810 0.957 0.903 | 1 |  |
| Te23 | 0.831 0.642 0.338 | 1 |  |
| Te24 | 0.361 0.554 0.621 | 1 |  |
| Te25 | 0.296 0.074 0.048 | 1 |  |
| Te26 | 0.857 0.383 0.619 | 1 |  |
| Te27 | 0.395 0.477 0.339 | 1 |  |
| void 1 | 0.818 0.479 0.835 | 1 | 2.75 |
| void 2 | 0.315 0.308 0.834 | 1 | 2.75 |
| void 3 | 0.301 0.931 0.977 | 1 | 2.75 |
| void 4 | 0.313 0.261 0.977 | 1 | 2.74 |
| void 5 | 0.814 0.149 0.835 | 1 | 2.74 |
| void 6 | 0.330 0.369 0.694 | 1 | 2.73 |
| void 7 | 0.793 0.104 0.976 | 1 | 2.73 |
| void 8 | 0.318 0.597 0.977 | 1 | 2.73 |
| void 9 | 0.825 0.813 0.836 | 1 | 2.73 |
| void 10 | 0.355 0.024 0.690 | 1 | 2.73 |
| void 11 | 0.844 0.866 0.691 | 1 | 2.73 |
| void 12 | 0.318 0.977 0.834 | 1 | 2.72 |
| void 13 | 0.856 0.523 0.689 | 1 | 2.72 |
| void 14 | 0.315 0.652 0.835 | 1 | 2.72 |
| void 15 | 0.286 0.694 0.689 | 1 | 2.71 |
| void 16 | 0.825 0.187 0.698 | 1 | 2.71 |
| void 17 | 0.801 0.423 0.978 | 1 | 2.7 |
| void 18 | 0.803 0.755 0.978 | 1 | 2.7 |
| void 19 | 0.805 0.383 0.115 | 1 | 2.69 |
| void 20 | 0.809 0.718 0.115 | 1 | 2.68 |
| void 21 | 0.365 0.071 0.557 | 1 | 2.67 |
| void 22 | 0.362 0.406 0.555 | 1 | 2.67 |
| void 23 | 0.296 0.739 0.557 | 1 | 2.67 |
| void 24 | 0.261 0.234 0.119 | 1 | 2.63 |
| void 25 | 0.791 0.049 0.109 | 1 | 2.63 |
| void 26 | 0.842 0.915 0.555 | 1 | 2.63 |
| void 27 | 0.846 0.564 0.554 | 1 | 2.62 |
| void 28 | 0.262 0.567 0.118 | 1 | 2.62 |
| void 29 | 0.262 0.868 0.117 | 1 | 2.62 |
| void 30 | 0.846 0.223 0.549 | 1 | 2.57 |
| void 31 | 0.899 0.495 0.286 | 1 | 2.54 |
| void 32 | 0.622 0.376 0.137 | 1 | 2.53 |
| void 33 | 0.624 0.711 0.136 | 1 | 2.53 |
| void 34 | 0.839 0.823 0.286 | 1 | 2.51 |
| void 35 | 0.412 0.962 0.384 | 1 | 2.51 |
| void 36 | 0.840 0.166 0.288 | 1 | 2.5 |
| void 37 | 0.327 0.633 0.385 | 1 | 2.48 |
| void 38 | 0.325 0.291 0.385 | 1 | 2.47 |
| void 39 | 0.692 0.997 0.234 | 1 | 2.44 |
| void 40 | 0.568 0.937 0.259 | 1 | 2.43 |
| void 41 | 0.563 0.069 0.259 | 1 | 2.43 |
| void 42 | 0.412 0.000 0.290 | 1 | 2.43 |
| void 43 | 0.289 0.173 0.232 | 1 | 2.4 |
| void 44 | 0.291 0.851 0.231 | 1 | 2.4 |
| void 45 | 0.170 0.508 0.244 | 1 | 2.39 |
| void 46 | 0.551 0.904 0.403 | 1 | 2.36 |
| void 47 | 0.554 0.008 0.403 | 1 | 2.36 |
| void 48 | 0.697 0.705 0.239 | 1 | 2.36 |
| void 49 | 0.697 0.371 0.239 | 1 | 2.36 |
| void 50 | 0.693 0.811 0.695 | 1 | 2.35 |
| void 51 | 0.586 0.750 0.261 | 1 | 2.35 |
| void 52 | 0.587 0.255 0.262 | 1 | 2.34 |
| void 53 | 0.800 0.133 0.877 | 1 | 2.34 |
| void 54 | 0.765 0.947 0.431 | 1 | 2.34 |
| void 55 | 0.022 0.793 0.691 | 1 | 2.34 |
| void 56 | 0.575 0.274 0.690 | 1 | 2.33 |
| void 57 | 0.023 0.886 0.260 | 1 | 2.33 |
| void 58 | 0.590 0.413 0.259 | 1 | 2.33 |
| void 59 | 0.590 0.593 0.259 | 1 | 2.33 |
| void 60 | 0.333 0.656 0.310 | 1 | 2.33 |
| void 61 | 0.033 0.120 0.260 | 1 | 2.33 |
| void 62 | 0.330 0.317 0.311 | 1 | 2.33 |
| void 63 | 0.913 0.277 0.440 | 1 | 2.32 |
| void 64 | 0.171 0.562 0.406 | 1 | 2.32 |
| void 65 | 0.920 0.611 0.438 | 1 | 2.32 |
| void 66 | 0.979 0.137 0.695 | 1 | 2.32 |
| void 67 | 0.169 0.349 0.406 | 1 | 2.32 |
| void 68 | 0.160 0.680 0.406 | 1 | 2.31 |
| void 69 | 0.307 0.278 0.930 | 1 | 2.31 |
| void 70 | 0.308 0.947 0.927 | 1 | 2.31 |
| void 71 | 0.361 0.419 0.439 | 1 | 2.3 |
| void 72 | 0.158 0.230 0.407 | 1 | 2.3 |
| void 73 | 0.349 0.753 0.437 | 1 | 2.3 |
| void 74 | 0.349 0.136 0.437 | 1 | 2.3 |
| void 75 | 0.256 0.522 0.201 | 1 | 2.3 |
| void 76 | 0.358 0.430 0.482 | 1 | 2.3 |
| void 77 | 0.302 0.581 0.027 | 1 | 2.29 |
| void 78 | 0.319 0.665 0.789 | 1 | 2.29 |
| void 79 | 0.595 0.025 0.977 | 1 | 2.29 |
| void 80 | 0.701 0.693 0.189 | 1 | 2.29 |
| void 81 | 0.701 0.359 0.190 | 1 | 2.29 |
| void 82 | 0.804 0.795 0.888 | 1 | 2.29 |
| void 83 | 0.347 0.098 0.476 | 1 | 2.29 |
| void 84 | 0.346 0.766 0.476 | 1 | 2.29 |
| void 85 | 0.804 0.461 0.889 | 1 | 2.28 |
| void 86 | 0.848 0.932 0.474 | 1 | 2.28 |
| void 87 | 0.308 0.614 0.923 | 1 | 2.28 |
| void 88 | 0.522 0.688 0.407 | 1 | 2.28 |
| void 89 | 0.621 0.365 0.978 | 1 | 2.28 |
| void 90 | 0.893 0.472 0.358 | 1 | 2.28 |
| void 91 | 0.066 0.400 0.834 | 1 | 2.28 |
| void 92 | 0.799 0.732 0.064 | 1 | 2.28 |
| void 93 | 0.834 0.811 0.354 | 1 | 2.27 |
| void 94 | 0.835 0.142 0.355 | 1 | 2.27 |
| void 95 | 0.522 0.220 0.408 | 1 | 2.27 |
| void 96 | 0.696 0.031 0.175 | 1 | 2.27 |
| void 97 | 0.170 0.893 0.408 | 1 | 2.27 |
| void 98 | 0.168 0.015 0.408 | 1 | 2.27 |
| void 99 | 0.826 0.840 0.749 | 1 | 2.26 |
| void 100 | 0.799 0.402 0.061 | 1 | 2.26 |
| void 101 | 0.557 0.676 0.977 | 1 | 2.26 |
| void 102 | 0.111 0.155 0.117 | 1 | 2.25 |
| void 103 | 0.544 0.555 0.411 | 1 | 2.25 |
| void 104 | 0.544 0.353 0.412 | 1 | 2.24 |
| void 105 | 0.017 0.975 0.114 | 1 | 2.2 |

Every vacancy, interstitial and antisite was first relaxed, shaken and neutral, in the potential PET-MAD, with the far atoms held, and the lowest site of each kind went on to DFT. Cations and anions were put on one another's sites only where their electronegativities are close. The table gives the energy that it returned for each, in eV, with a star where the relaxation hadn't ended. The perfect supercell's was −495.840.

| Defect | Sites | Chosen |
|---|---|---|
| Sr vacancy | Sr1 −489.482; Sr2 −489.541; Sr3 −489.581 | Sr3 |
| Sr interstitial | void 1 −498.693; void 2 −498.578; void 3 −499.130; void 4 −499.144; void 5 −498.624; void 6 −498.901; void 7 −499.224; void 8 −499.074; void 9 −498.787; void 10 −499.150; void 11 −499.105; void 12 −498.762; void 13 −498.995; void 14 −498.726; void 15 −498.965; void 16 −498.992; void 17 −499.068; void 18 −499.048; void 19 −498.697; void 20 −498.692; void 21 −498.280; void 22 −498.315; void 23 −498.074; void 24 −498.686; void 25 −498.769; void 26 −498.325; void 27 −498.314; void 28 −498.799; void 29 −498.655; void 30 −498.047; void 31 −498.719; void 32 −498.690; void 33 −498.687; void 34 −498.687; void 35 −499.300; void 36 −498.692; void 37 −498.497*; void 38 −498.566*; void 39 −499.367; void 40 −499.377; void 41 −499.378; void 42 −499.364; void 43 −498.630*; void 44 −498.621*; void 45 −498.719; void 46 −499.256*; void 47 −499.234*; void 48 −498.726; void 49 −498.702; void 50 −499.072; void 51 −498.727; void 52 −498.742; void 53 −498.607; void 54 −496.930*; void 55 −499.066; void 56 −498.933; void 57 −498.683; void 58 −498.760; void 59 −498.760; void 60 −498.750; void 61 −498.682; void 62 −498.699; void 63 −496.660*; void 64 −497.290; void 65 −497.065*; void 66 −498.925; void 67 −497.242; void 68 −497.441*; void 69 −499.068; void 70 −499.050; void 71 −496.516; void 72 −498.367*; void 73 −496.333; void 74 −496.733*; void 75 −498.168; void 76 −498.258; void 77 −499.034; void 78 −498.711; void 79 −499.220; void 80 −498.712; void 81 −498.722; void 82 −498.758; void 83 −498.151; void 84 −497.966; void 85 −498.674; void 86 −498.193; void 87 −498.979; void 88 −497.305; void 89 −499.059; void 90 −498.569; void 91 −498.681; void 92 −498.635; void 93 −498.544*; void 94 −498.564; void 95 −497.246; void 96 −498.465; void 97 −498.804*; void 98 −498.780*; void 99 −499.046; void 100 −498.640; void 101 −499.020; void 102 −498.584; void 103 −497.461; void 104 −498.082*; void 105 −498.864 | void 41 |
| Sr-on-Sn antisite | Sn1 −496.442; Sn2 −496.583; Sn3 −496.598; Sn4 −496.428; Sn5 −496.566; Sn6 −496.429; Sn7 −496.564; Sn8 −496.537; Sn9 −496.923 | Sn9 |
| Sr-on-Pb antisite | Pb1 −496.848; Pb2 −496.576; Pb3 −496.843 | Pb1 |
| Sn vacancy | Sn1 −490.690; Sn2 −490.750; Sn3 −490.876; Sn4 −490.685; Sn5 −490.783; Sn6 −490.676; Sn7 −490.767; Sn8 −490.800; Sn9 −490.700 | Sn3 |
| Sn interstitial | void 1 −498.424; void 2 −498.332; void 3 −498.817; void 4 −498.799; void 5 −498.367; void 6 −498.539; void 7 −498.898; void 8 −498.782; void 9 −498.484; void 10 −498.639; void 11 −498.625; void 12 −498.456; void 13 −498.552; void 14 −498.428; void 15 −498.491; void 16 −498.518; void 17 −498.760; void 18 −498.742; void 19 −498.518; void 20 −498.506; void 21 −498.255; void 22 −498.320; void 23 −498.098; void 24 −498.539; void 25 −498.369; void 26 −498.286; void 27 −498.305; void 28 −498.629; void 29 −498.535; void 30 −498.111; void 31 −498.344; void 32 −498.518; void 33 −498.508; void 34 −498.314; void 35 −498.141; void 36 −498.295; void 37 −498.274; void 38 −498.322; void 39 −499.277; void 40 −499.290; void 41 −499.292; void 42 −499.291; void 43 −498.683; void 44 −498.648; void 45 −498.308; void 46 −498.123; void 47 −498.151; void 48 −498.703; void 49 −498.643; void 50 −498.600; void 51 −498.720; void 52 −498.739; void 53 −498.358; void 54 −498.015; void 55 −498.595; void 56 −498.483; void 57 −498.666; void 58 −498.747*; void 59 −498.747; void 60 −498.773; void 61 −498.701; void 62 −498.691; void 63 −497.967*; void 64 −498.014; void 65 −497.915; void 66 −498.470; void 67 −498.063; void 68 −498.066; void 69 −498.760; void 70 −498.777; void 71 −497.536; void 72 −498.114; void 73 −497.612*; void 74 −497.759*; void 75 −498.191; void 76 −498.280; void 77 −498.743; void 78 −498.421; void 79 −498.891; void 80 −498.489; void 81 −498.501; void 82 −498.468; void 83 −498.158; void 84 −498.037*; void 85 −498.413; void 86 −497.666*; void 87 −498.738; void 88 −498.039; void 89 −498.751; void 90 −498.090*; void 91 −498.411; void 92 −498.456; void 93 −498.168; void 94 −498.166; void 95 −498.099; void 96 −498.628*; void 97 −497.998; void 98 −498.011; void 99 −498.594; void 100 −498.469; void 101 −498.712; void 102 −498.496; void 103 −498.131; void 104 −498.178; void 105 −498.878* | void 41 |
| Sn-on-Sr antisite | Sr1 −494.468; Sr2 −494.500; Sr3 −494.533 | Sr3 |
| Sn-on-Pb antisite | Pb1 −495.745; Pb2 −495.791; Pb3 −495.745 | Pb2 |
| Sn-on-Te antisite | Te1 −495.375; Te2 −494.982; Te3 −494.223; Te4 −495.280; Te5 −496.588; Te6 −497.364; Te7 −495.365; Te8 −496.308; Te9 −496.279; Te10 −495.411; Te11 −494.757; Te12 −494.202; Te13 −495.398; Te14 −496.342; Te15 −497.462; Te16 −495.358; Te17 −496.273; Te18 −496.264; Te19 −495.565; Te20 −494.986; Te21 −494.336; Te22 −495.393; Te23 −496.335; Te24 −497.389; Te25 −495.409; Te26 −496.071; Te27 −496.515 | Te15 |
| Pb vacancy | Pb1 −490.586; Pb2 −490.751; Pb3 −490.583 | Pb2 |
| Pb interstitial | void 1 −498.182; void 2 −498.099; void 3 −498.642; void 4 −498.629; void 5 −498.118; void 6 −498.291; void 7 −498.728; void 8 −498.600; void 9 −498.252; void 10 −498.436; void 11 −498.402; void 12 −498.213; void 13 −498.314; void 14 −498.179; void 15 −498.270; void 16 −498.316; void 17 −498.578; void 18 −498.558; void 19 −498.261; void 20 −498.255; void 21 −497.839; void 22 −497.895; void 23 −497.635; void 24 −498.251; void 25 −498.152; void 26 −497.857; void 27 −497.861; void 28 −498.341; void 29 −498.231; void 30 −497.622; void 31 −498.108; void 32 −498.260; void 33 −498.255; void 34 −498.093*; void 35 −497.477; void 36 −498.187*; void 37 −497.672; void 38 −497.675; void 39 −498.907; void 40 −498.922; void 41 −498.924; void 42 −498.919; void 43 −498.290*; void 44 −498.235; void 45 −498.064; void 46 −497.413; void 47 −497.474; void 48 −498.353; void 49 −498.313; void 50 −498.372; void 51 −498.370; void 52 −498.391; void 53 −498.104; void 54 −497.465; void 55 −498.368; void 56 −498.245; void 57 −498.276; void 58 −498.401; void 59 −498.404; void 60 −498.419; void 61 −498.542*; void 62 −498.337; void 63 −496.952*; void 64 −497.341; void 65 −497.244*; void 66 −498.256; void 67 −497.332; void 68 −497.422; void 69 −498.581; void 70 −498.591; void 71 −497.178; void 72 −497.423; void 73 −496.991; void 74 −497.000; void 75 −497.912; void 76 −497.845; void 77 −498.560; void 78 −498.169; void 79 −498.723; void 80 −498.246; void 81 −498.255; void 82 −498.231; void 83 −497.722; void 84 −497.574; void 85 −498.168; void 86 −497.082*; void 87 −498.542; void 88 −497.358; void 89 −498.569; void 90 −497.989*; void 91 −498.168; void 92 −498.204; void 93 −498.037*; void 94 −498.111*; void 95 −497.368; void 96 −498.070; void 97 −497.323; void 98 −497.334; void 99 −498.364; void 100 −498.210; void 101 −498.530; void 102 −498.185; void 103 −497.484; void 104 −497.482; void 105 −498.537 | void 41 |
| Pb-on-Sr antisite | Sr1 −494.619; Sr2 −494.628; Sr3 −494.640 | Sr3 |
| Pb-on-Sn antisite | Sn1 −495.835; Sn2 −495.854; Sn3 −495.898; Sn4 −495.827; Sn5 −495.887; Sn6 −495.836; Sn7 −495.846; Sn8 −495.883; Sn9 −495.923 | Sn9 |
| Pb-on-Te antisite | Te1 −494.891; Te2 −494.888; Te3 −493.929; Te4 −494.844; Te5 −496.464; Te6 −497.021; Te7 −494.950; Te8 −496.048; Te9 −496.194; Te10 −494.933; Te11 −494.501; Te12 −493.916; Te13 −494.949; Te14 −496.185; Te15 −497.051; Te16 −494.941; Te17 −495.981; Te18 −496.183; Te19 −495.090; Te20 −494.898; Te21 −494.052; Te22 −494.959; Te23 −496.170; Te24 −497.043; Te25 −494.938; Te26 −495.843; Te27 −496.384 | Te15 |
| Te vacancy | Te1 −490.961; Te2 −491.321; Te3 −491.656; Te4 −491.057; Te5 −491.961*; Te6 −491.674; Te7 −491.019; Te8 −491.845; Te9 −492.005; Te10 −491.009; Te11 −491.399; Te12 −491.651; Te13 −491.060; Te14 −491.919; Te15 −491.562; Te16 −491.007; Te17 −492.129; Te18 −491.994; Te19 −491.031; Te20 −491.322; Te21 −491.439; Te22 −491.086; Te23 −491.894; Te24 −491.680; Te25 −490.994; Te26 −492.123; Te27 −491.887 | Te17 |
| Te interstitial | void 1 −497.015; void 2 −497.002; void 3 −497.199; void 4 −497.153; void 5 −496.950; void 6 −496.604; void 7 −497.273; void 8 −497.282*; void 9 −496.955; void 10 −496.925; void 11 −496.901; void 12 −496.941; void 13 −496.909; void 14 −496.962; void 15 −496.824*; void 16 −496.779*; void 17 −497.094; void 18 −497.215*; void 19 −497.207*; void 20 −496.931; void 21 −496.321; void 22 −495.861; void 23 −496.225; void 24 −497.357; void 25 −497.180; void 26 −496.190; void 27 −496.164*; void 28 −497.342; void 29 −497.273; void 30 −495.931*; void 31 −496.752; void 32 −497.088; void 33 −497.095; void 34 −496.752; void 35 −496.649; void 36 −496.837*; void 37 −496.958; void 38 −496.959; void 39 −497.185; void 40 −497.201; void 41 −497.203; void 42 −496.974; void 43 −497.094*; void 44 −497.056; void 45 −497.193*; void 46 −496.659; void 47 −496.664; void 48 −496.900; void 49 −496.874; void 50 −496.801; void 51 −496.892; void 52 −496.897; void 53 −496.949; void 54 −496.666; void 55 −496.854; void 56 −496.708; void 57 −496.818; void 58 −496.950; void 59 −496.949; void 60 −496.987; void 61 −496.789; void 62 −496.962; void 63 −496.578; void 64 −496.598*; void 65 −496.557; void 66 −496.935; void 67 −496.564*; void 68 −496.549*; void 69 −496.948; void 70 −496.923; void 71 −496.196; void 72 −496.571*; void 73 −496.564; void 74 −496.573; void 75 −497.367; void 76 −496.038; void 77 −497.265; void 78 −496.673*; void 79 −497.298; void 80 −497.286; void 81 −497.292; void 82 −496.971; void 83 −496.096; void 84 −496.032; void 85 −497.007; void 86 −496.157; void 87 −496.950; void 88 −496.591; void 89 −497.183; void 90 −496.192; void 91 −496.788*; void 92 −497.096*; void 93 −496.326; void 94 −496.327; void 95 −496.608; void 96 −497.204; void 97 −496.958*; void 98 −496.941*; void 99 −496.705; void 100 −497.094*; void 101 −497.289; void 102 −497.185; void 103 −496.185*; void 104 −496.343; void 105 −497.178* | void 75 |
| Te-on-Sn antisite | Sn1 −493.898; Sn2 −493.665; Sn3 −493.665; Sn4 −493.882; Sn5 −493.645; Sn6 −493.905; Sn7 −493.665; Sn8 −493.644; Sn9 −493.829 | Sn6 |
| Te-on-Pb antisite | Pb1 −493.819; Pb2 −493.702; Pb3 −493.809 | Pb1 |

Together these 558 relaxations took 22 min of wall time on 60 CPU cores.

### The defects, one by one

Each energy's error bar adds these in quadrature, in this order: its change with the second sampling of k, and the energy that the optimiser still expected to gain, or that of the last three steps where a large force was left. The sum goes up to the next 0.01 eV, unless it's within 0.003 eV of the one below, and is never under 0.01 eV. In VASP's lines F is the free energy and E0 the energy without smearing, which is the one used, and the count of steps starts again whenever the program did.

#### The Sr vacancy, on site Sr3

##### Charge 0

VASP printed this energy after each step of the relaxation, in eV, and then these last iterations.

```
   1 F= -.33781033E+04 E0= -.33780194E+04  d E =-.167716E+00
   1 F= -.33782054E+04 E0= -.33781191E+04  d E =-.337821E+04
   2 F= -.33782205E+04 E0= -.33781322E+04  d E =-.337822E+04
   3 F= -.33782471E+04 E0= -.33781591E+04  d E =-.337825E+04
   4 F= -.33782550E+04 E0= -.33781677E+04  d E =-.337825E+04
   5 F= -.33782600E+04 E0= -.33781726E+04  d E =-.337826E+04
   6 F= -.33782658E+04 E0= -.33781778E+04  d E =-.337827E+04
   7 F= -.33782642E+04 E0= -.33781760E+04  d E =-.337826E+04
   8 F= -.33782688E+04 E0= -.33781809E+04  d E =-.337827E+04
   9 F= -.33782737E+04 E0= -.33781861E+04  d E =-.337827E+04
  10 F= -.33782775E+04 E0= -.33781894E+04  d E =-.337828E+04
   1 F= -.33782787E+04 E0= -.33781909E+04  d E =-.175588E+00

       N       E                     dE             d eps       ncg     rms          rms(c)
...
DAV:   4    -0.337828220549E+04   -0.73708E-02   -0.16616E-01  6160   0.639E-01    0.688E-01
DAV:   5    -0.337827833939E+04    0.38661E-02   -0.59432E-02  5568   0.395E-01    0.484E-01
DAV:   6    -0.337827882245E+04   -0.48306E-03   -0.11714E-02  5464   0.149E-01    0.374E-01
DAV:   7    -0.337827953037E+04   -0.70792E-03   -0.51659E-03  4764   0.156E-01    0.142E-01
DAV:   8    -0.337827866150E+04    0.86887E-03   -0.17010E-03  4152   0.111E-01    0.660E-02
DAV:   9    -0.337827869568E+04   -0.34174E-04   -0.12229E-03  4280   0.453E-02
   1 F= -.33782787E+04 E0= -.33781909E+04  d E =-.175588E+00

  free  energy   TOTEN  =     -3378.27869568 eV
  energy  without entropy=    -3378.10310740  energy(sigma->0) =    -3378.19090154
```

It started from PET-MAD's structure, slightly shaken. In 12 steps F fell by 0.18 eV, E0 ended at −3378.1909 eV, and the largest force ended at 0.027 eV/Å. The relaxation took 305 min of wall time on 16 CPU cores.

Its atoms are Sr 1 to 8, Sn 9 to 35, Te 36 to 116 and Pb 117 to 125. These are the relaxed atoms nearest to the defect, and any others that moved far.

| Atom | From the defect (Å) | Offset x, y, z (Å) | Moved (Å) |
|---|---|---|---|
| Te83 | 3.13 | 2.13 −2.18 0.74 | 0.14 |
| Te65 | 3.15 | 2.13 2.18 0.77 | 0.13 |
| Te56 | 3.17 | −2.15 −2.20 0.76 | 0.15 |
| Te38 | 3.20 | −2.17 2.22 0.78 | 0.11 |
| Te62 | 3.40 | −2.09 −0.01 −2.68 | 0.06 |
| Te58 | 3.44 | −0.15 2.18 −2.66 | 0.08 |
| Te49 | 3.48 | −0.15 −2.20 −2.69 | 0.06 |
| Te89 | 3.52 | 2.32 −0.01 −2.66 | 0.06 |
| Te61 | 3.67 | 0.05 −0.03 3.67 | 0.04 |
| Sr8 | 4.41 | −4.41 0.01 0.01 | 0.07 |
| Sr5 | 4.46 | 4.46 0.01 0.01 | 0.02 |
| Sr1 | 4.51 | −0.02 4.51 −0.06 | 0.03 |
| Sr2 | 4.52 | −0.02 −4.51 −0.08 | 0.04 |
| Te77 | 4.64 | 2.01 −2.28 3.52 | 0.15 |

E_defect − E_perfect = −3378.1909 − (−3397.9010) = 19.710 eV.

The error bar lacks the part for the sampling of k, which wasn't measured. The error bar is √(0.000² + 0.001²), which is rounded to 0.01 eV.

Against the pure elements, E_f = 19.710 + (−14.832) = 4.88 ± 0.01 eV. It becomes 4.88 + (−4.06) = 0.82 eV when fixed by the rival phases.

#### The Sr interstitial, from void 41

##### Charge 0

VASP printed this energy after each step of the relaxation, in eV, and then these last iterations.

```
   1 F= -.34137016E+04 E0= -.34136367E+04  d E =-.129860E+00
   1 F= -.34145627E+04 E0= -.34145063E+04  d E =-.341456E+04
   2 F= -.34147148E+04 E0= -.34146590E+04  d E =-.341471E+04
   3 F= -.34148057E+04 E0= -.34147547E+04  d E =-.341481E+04
   4 F= -.34148576E+04 E0= -.34148045E+04  d E =-.341486E+04
   5 F= -.34148774E+04 E0= -.34148245E+04  d E =-.341488E+04
   6 F= -.34148852E+04 E0= -.34148323E+04  d E =-.341489E+04
   7 F= -.34148891E+04 E0= -.34148359E+04  d E =-.341489E+04
   8 F= -.34148928E+04 E0= -.34148408E+04  d E =-.341489E+04
   9 F= -.34148963E+04 E0= -.34148446E+04  d E =-.341490E+04
  10 F= -.34148990E+04 E0= -.34148478E+04  d E =-.341490E+04
  11 F= -.34149006E+04 E0= -.34148504E+04  d E =-.341490E+04
  12 F= -.34149000E+04 E0= -.34148509E+04  d E =-.341490E+04
  13 F= -.34148974E+04 E0= -.34148495E+04  d E =-.341490E+04
  14 F= -.34148963E+04 E0= -.34148492E+04  d E =-.341490E+04
  15 F= -.34149008E+04 E0= -.34148529E+04  d E =-.341490E+04
  16 F= -.34148328E+04 E0= -.34147817E+04  d E =-.341483E+04
   1 F= -.34149009E+04 E0= -.34148524E+04  d E =-.969609E-01

       N       E                     dE             d eps       ncg     rms          rms(c)
DAV:   1    -0.341490084284E+04   -0.34149E+04   -0.20323E-03  3135   0.708E-02    0.528E-02
DAV:   2    -0.341490089197E+04   -0.49132E-04   -0.59680E-04  2715   0.453E-02    0.552E-02
DAV:   3    -0.341490091749E+04   -0.25517E-04   -0.28701E-04  2715   0.373E-02
   1 F= -.34149009E+04 E0= -.34148524E+04  d E =-.969609E-01

  free  energy   TOTEN  =     -3414.90091749 eV
  energy  without entropy=    -3414.80395659  energy(sigma->0) =    -3414.85243704
```

It started from PET-MAD's structure, slightly shaken. In 18 steps F fell by 1.20 eV, E0 ended at −3414.8524 eV, and the largest force ended at 0.051 eV/Å. The relaxation took 305 min of wall time on 60 CPU cores.

Its atoms are Sr 1 to 10, Sn 11 to 37, Te 38 to 118 and Pb 119 to 127. These are the relaxed atoms nearest to the defect, and any others that moved far.

| Atom | From the defect (Å) | Offset x, y, z (Å) | Moved (Å) |
|---|---|---|---|
| Sr10 (the defect's) | 0.00 | 0.00 0.00 0.00 |  |
| Te42 | 3.05 | 2.04 −0.02 2.27 | 0.78 |
| Sn19 | 3.08 | −2.05 0.04 −2.30 | 1.05 |
| Te57 | 3.19 | 0.99 −2.35 −1.92 | 0.17 |
| Te55 | 3.19 | −0.90 2.31 2.01 | 0.26 |
| Te39 | 3.20 | 1.00 2.40 −1.88 | 0.19 |
| Te46 | 3.21 | −0.89 −2.35 1.99 | 0.27 |
| Te96 | 3.40 | −2.85 −0.01 1.85 | 0.21 |
| Sn28 | 3.67 | 3.18 0.08 −1.83 | 0.67 |
| Te111 | 4.76 | −3.71 −2.26 −1.95 | 0.15 |
| Te93 | 4.79 | −3.72 2.32 −1.91 | 0.16 |
| Te82 | 4.79 | 3.75 2.31 1.89 | 0.28 |
| Te73 | 4.80 | 3.74 −2.35 1.87 | 0.29 |
| Pb121 | 4.90 | −1.52 −4.43 −1.43 | 0.39 |
| Sn13 | 8.32 | −1.41 −0.01 −8.20 | 0.35 |

These pairs are much closer than any of their kind in the perfect crystal: Sn–Sr at 3.08 Å and Sn–Sr at 3.67 Å.

E_defect − E_perfect = −3414.8524 − (−3397.9010) = −16.951 eV.

The error bar lacks the part for the sampling of k, which wasn't measured. The error bar is √(0.000² + 0.006²), which is rounded to 0.01 eV.

Against the pure elements, E_f = −16.951 − (−14.832) = −2.12 ± 0.01 eV. It becomes −2.12 − (−4.06) = 1.94 eV when fixed by the rival phases.

#### The Sr-on-Sn antisite, on site Sn9

##### Charge 0

VASP printed this energy after each step of the relaxation, in eV, and then these last iterations.

```
   1 F= -.33916208E+04 E0= -.33915446E+04  d E =-.152389E+00
   1 F= -.33919797E+04 E0= -.33919226E+04  d E =-.114096E+00
   1 F= -.33920450E+04 E0= -.33919909E+04  d E =-.108128E+00
   1 F= -.33920594E+04 E0= -.33920051E+04  d E =-.108721E+00
   1 F= -.33920710E+04 E0= -.33920172E+04  d E =-.107601E+00
   1 F= -.33920425E+04 E0= -.33919884E+04  d E =-.108224E+00
   1 F= -.33920849E+04 E0= -.33920307E+04  d E =-.108378E+00
   1 F= -.33920895E+04 E0= -.33920353E+04  d E =-.108425E+00
   1 F= -.33921012E+04 E0= -.33920467E+04  d E =-.108914E+00
   1 F= -.33921125E+04 E0= -.33920568E+04  d E =-.111381E+00
   1 F= -.33921181E+04 E0= -.33920620E+04  d E =-.112362E+00
   1 F= -.33921106E+04 E0= -.33920530E+04  d E =-.115207E+00
   1 F= -.33921226E+04 E0= -.33920665E+04  d E =-.112293E+00

       N       E                     dE             d eps       ncg     rms          rms(c)
...
DAV:   5    -0.339215268125E+04   -0.36223E-01   -0.10406E+00  6030   0.130E+00    0.151E+00
DAV:   6    -0.339212585138E+04    0.26830E-01   -0.12064E-01  6225   0.654E-01    0.115E+00
DAV:   7    -0.339212240689E+04    0.34445E-02   -0.87515E-02  5850   0.352E-01    0.454E-01
DAV:   8    -0.339212228278E+04    0.12411E-03   -0.17449E-02  5970   0.210E-01    0.322E-01
DAV:   9    -0.339212261664E+04   -0.33387E-03   -0.51631E-03  4905   0.850E-02    0.277E-01
DAV:  10    -0.339212260060E+04    0.16046E-04   -0.55894E-04  3810   0.378E-02
   1 F= -.33921226E+04 E0= -.33920665E+04  d E =-.112293E+00

  free  energy   TOTEN  =     -3392.12260060 eV
  energy  without entropy=    -3392.01030729  energy(sigma->0) =    -3392.06645394
```

It started from PET-MAD's structure, slightly shaken. In 13 steps F fell by 0.50 eV, E0 ended at −3392.0664 eV, and the largest force ended at 0.064 eV/Å. The relaxation and the second sampling of k took 332 min of wall time on 60 CPU cores.

Its atoms are Sr 1 to 10, Sn 11 to 36, Te 37 to 117 and Pb 118 to 126. These are the relaxed atoms nearest to the defect, and any others that moved far.

| Atom | From the defect (Å) | Offset x, y, z (Å) | Moved (Å) |
|---|---|---|---|
| Sr4 (the defect's) | 0.00 | 0.00 0.00 0.00 | 0.62 |
| Te56 | 3.31 | 2.23 −2.28 −0.91 | 0.16 |
| Te38 | 3.31 | 2.23 2.29 −0.87 | 0.16 |
| Te95 | 3.34 | −1.85 0.01 2.78 | 0.20 |
| Te92 | 3.35 | −2.31 2.27 −0.82 | 0.09 |
| Te110 | 3.35 | −2.32 −2.27 −0.85 | 0.09 |
| Te45 | 3.53 | 0.18 −2.21 2.74 | 0.06 |
| Te54 | 3.54 | 0.18 2.21 2.77 | 0.06 |
| Te41 | 3.81 | 2.71 0.00 2.68 | 0.06 |
| Te61 | 3.84 | 0.02 0.00 −3.84 | 0.03 |
| Sn27 | 4.34 | 4.27 0.02 −0.75 | 0.52 |
| Pb120 | 4.53 | −0.34 −4.51 −0.12 | 0.10 |
| Pb118 | 4.56 | −0.33 4.54 −0.09 | 0.08 |
| Sn36 | 4.79 | −4.75 0.02 −0.61 | 0.37 |

These pairs are much closer than any of their kind in the perfect crystal: Sr–Sn at 4.34 Å.

E_defect − E_perfect = −3392.0664 − (−3397.9010) = 5.835 eV.

With the second sampling of k the same atoms gave this.

```
   1 F= -.33920422E+04 E0= -.33919740E+04  d E =-.136434E+00
```

There the difference is −3391.9740 − (−3397.8383) = 5.864 eV, which is the one used, as that mesh is denser. The error bar is √(0.030² + 0.002²), which is rounded to 0.03 eV.

Against the pure elements, E_f = 5.864 − (−14.832) + (−24.336) = −3.64 ± 0.03 eV. It becomes −3.64 − (−4.06) + (−0.55) = −0.13 eV when fixed by the rival phases.

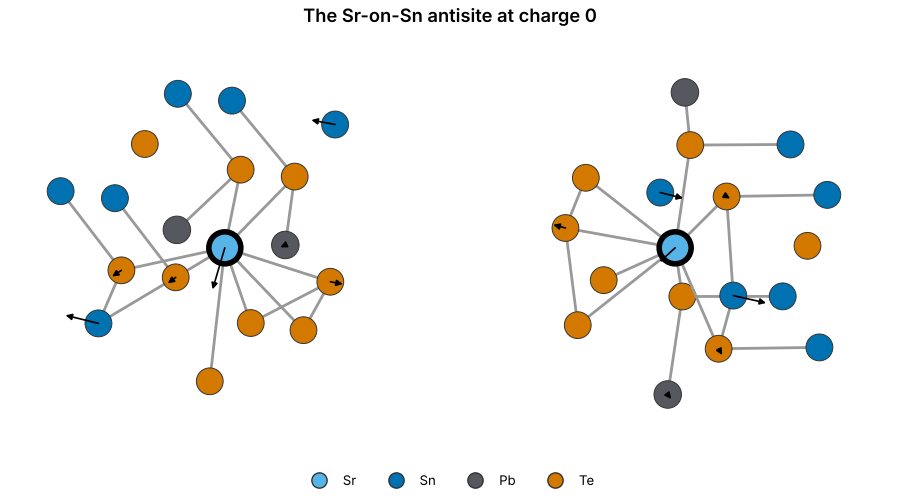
The relaxed atoms within 5.0 Å of the Sr-on-Sn antisite at charge 0, in two views. The defect's own atom has a thick black ring. An arrow starts at an atom's new place and shows the move that brought it there, 2 times enlarged, where that is over 0.1 Å.

#### The Sr-on-Pb antisite, on site Pb1

##### Charge 0

VASP printed this energy after each step of the relaxation, in eV, and then these last iterations.

```
   1 F= -.33597048E+04 E0= -.33596311E+04  d E =-.147231E+00
   1 F= -.33599082E+04 E0= -.33598505E+04  d E =-.115358E+00
   1 F= -.33599624E+04 E0= -.33599077E+04  d E =-.109406E+00

       N       E                     dE             d eps       ncg     rms          rms(c)
DAV:   1    -0.335996227577E+04   -0.33600E+04   -0.12049E-03  2944   0.786E-02    0.539E-02
DAV:   2    -0.335996233543E+04   -0.59661E-04   -0.66517E-04  2744   0.417E-02    0.569E-02
DAV:   3    -0.335996235667E+04   -0.21237E-04   -0.25181E-04  2664   0.361E-02
   1 F= -.33599624E+04 E0= -.33599077E+04  d E =-.109406E+00

  free  energy   TOTEN  =     -3359.96235667 eV
  energy  without entropy=    -3359.85295094  energy(sigma->0) =    -3359.90765380
```

It started from PET-MAD's structure, slightly shaken. In 3 steps F fell by 0.26 eV, E0 ended at −3359.9077 eV, and the largest force ended at 0.064 eV/Å. The relaxation took 305 min of wall time on 16 CPU cores.

Its atoms are Sr 1 to 10, Sn 11 to 37, Te 38 to 118 and Pb 119 to 126. These are the relaxed atoms nearest to the defect, and any others that moved far.

| Atom | From the defect (Å) | Offset x, y, z (Å) | Moved (Å) |
|---|---|---|---|
| Sr4 (the defect's) | 0.00 | 0.00 0.00 0.00 | 0.32 |
| Te102 | 3.31 | −2.24 2.28 −0.88 | 0.04 |
| Te93 | 3.34 | −2.27 −2.28 −0.89 | 0.02 |
| Te39 | 3.34 | 2.27 −2.27 −0.92 | 0.07 |
| Te48 | 3.35 | 2.27 2.28 −0.92 | 0.07 |
| Te105 | 3.41 | −1.96 0.03 2.79 | 0.07 |
| Te55 | 3.57 | 0.31 −2.29 2.72 | 0.05 |
| Te64 | 3.59 | 0.54 2.24 2.75 | 0.05 |
| Te51 | 3.71 | 2.53 0.01 2.71 | 0.04 |
| Te44 | 3.90 | 0.15 0.01 −3.89 | 0.02 |
| Pb121 | 4.26 | 4.26 0.02 −0.16 | 0.09 |
| Sn19 | 4.54 | −0.43 −4.50 −0.37 | 0.04 |
| Pb120 | 4.58 | −0.31 4.57 −0.10 | 0.03 |
| Pb124 | 4.72 | −4.72 0.02 −0.12 | 0.05 |

These pairs are much closer than any of their kind in the perfect crystal: Sr–Pb at 4.26 Å.

E_defect − E_perfect = −3359.9077 − (−3397.9010) = 37.993 eV.

The error bar lacks the part for the sampling of k, which wasn't measured. The error bar is √(0.000² + 0.009²), which is rounded to 0.01 eV.

Against the pure elements, E_f = 37.993 − (−14.832) + (−55.900) = −3.08 ± 0.01 eV. It becomes −3.08 − (−4.06) + (−0.96) = 0.02 eV when fixed by the rival phases.

#### The Sn vacancy, on site Sn3

##### Charge 0

VASP printed this energy after each step of the relaxation, in eV, and then these last iterations.

```
   1 F= -.33722167E+04 E0= -.33721343E+04  d E =-.164755E+00
   1 F= -.33724712E+04 E0= -.33723941E+04  d E =-.337247E+04
   2 F= -.33725506E+04 E0= -.33724650E+04  d E =-.337255E+04
   3 F= -.33725880E+04 E0= -.33725026E+04  d E =-.337259E+04
   4 F= -.33726154E+04 E0= -.33725297E+04  d E =-.337262E+04
   5 F= -.33726374E+04 E0= -.33725545E+04  d E =-.337264E+04
   6 F= -.33726468E+04 E0= -.33725634E+04  d E =-.337265E+04
   7 F= -.33726522E+04 E0= -.33725686E+04  d E =-.337265E+04
   8 F= -.33726498E+04 E0= -.33725670E+04  d E =-.337265E+04
   9 F= -.33726547E+04 E0= -.33725717E+04  d E =-.337265E+04
  10 F= -.33726504E+04 E0= -.33725668E+04  d E =-.337265E+04
  11 F= -.33726562E+04 E0= -.33725729E+04  d E =-.337266E+04
   1 F= -.33726525E+04 E0= -.33725695E+04  d E =-.165860E+00

       N       E                     dE             d eps       ncg     rms          rms(c)
...
DAV:   5    -0.337266232951E+04   -0.14265E-01   -0.40147E-01  5464   0.910E-01    0.927E-01
DAV:   6    -0.337265480110E+04    0.75284E-02   -0.66610E-02  5792   0.464E-01    0.695E-01
DAV:   7    -0.337265329357E+04    0.15075E-02   -0.30094E-02  5512   0.203E-01    0.355E-01
DAV:   8    -0.337265224095E+04    0.10526E-02   -0.77177E-03  5296   0.157E-01    0.175E-01
DAV:   9    -0.337265245483E+04   -0.21388E-03   -0.32059E-03  4608   0.699E-02    0.125E-01
DAV:  10    -0.337265245710E+04   -0.22670E-05   -0.25027E-04  2760   0.303E-02
   1 F= -.33726525E+04 E0= -.33725695E+04  d E =-.165860E+00

  free  energy   TOTEN  =     -3372.65245710 eV
  energy  without entropy=    -3372.48659736  energy(sigma->0) =    -3372.56952723
```

It started from PET-MAD's structure, slightly shaken. In 13 steps F fell by 0.44 eV, E0 ended at −3372.5695 eV, and the largest force ended at 0.140 eV/Å. The relaxation took 305 min of wall time on 16 CPU cores.

Its atoms are Sr 1 to 9, Sn 10 to 35, Te 36 to 116 and Pb 117 to 125. These are the relaxed atoms nearest to the defect, and any others that moved far.

| Atom | From the defect (Å) | Offset x, y, z (Å) | Moved (Å) |
|---|---|---|---|
| Te60 | 3.04 | −0.01 0.05 3.04 | 0.07 |
| Te57 | 3.16 | 2.26 −2.21 −0.16 | 0.02 |
| Te111 | 3.17 | −2.27 −2.21 −0.14 | 0.07 |
| Te36 | 3.29 | −0.03 0.00 −3.29 | 0.04 |
| Te93 | 3.31 | −2.28 2.39 −0.08 | 0.10 |
| Te39 | 3.31 | 2.28 2.39 −0.09 | 0.06 |
| Sn20 | 4.41 | 4.41 0.02 −0.01 | 0.08 |
| Sn14 | 4.45 | 2.25 −2.23 3.12 | 0.04 |
| Sn29 | 4.45 | −4.45 0.03 −0.01 | 0.03 |
| Sn16 | 4.45 | −0.01 −4.45 0.00 | 0.08 |
| Sn32 | 4.46 | −2.22 −2.27 3.13 | 0.05 |
| Sn28 | 4.48 | −2.22 −2.19 −3.22 | 0.06 |
| Sn11 | 4.49 | 2.23 −2.19 −3.23 | 0.06 |
| Sn10 | 4.50 | 2.26 2.29 3.15 | 0.04 |
| Sn17 | 6.04 | −0.24 0.05 6.04 | 0.60 |

E_defect − E_perfect = −3372.5695 − (−3397.9010) = 25.331 eV.

The error bar lacks the part for the sampling of k, which wasn't measured. The error bar is √(0.000² + 0.009²), which is rounded to 0.01 eV.

Against the pure elements, E_f = 25.331 + (−24.336) = 1.00 ± 0.01 eV. It becomes 1.00 + (−0.55) = 0.44 eV when fixed by the rival phases.

#### The Sn interstitial, from void 41

##### Charge 0

VASP printed this energy after each step of the relaxation, in eV, and then these last iterations.

```
   1 F= -.34208379E+04 E0= -.34207715E+04  d E =-.132826E+00
   1 F= -.34216336E+04 E0= -.34215638E+04  d E =-.342163E+04
   2 F= -.34215726E+04 E0= -.34215059E+04  d E =-.342157E+04
   3 F= -.34216864E+04 E0= -.34216177E+04  d E =-.342169E+04
   4 F= -.34217416E+04 E0= -.34216738E+04  d E =-.342174E+04
   5 F= -.34217756E+04 E0= -.34217071E+04  d E =-.342178E+04
   6 F= -.34217870E+04 E0= -.34217178E+04  d E =-.342179E+04
   7 F= -.34217950E+04 E0= -.34217258E+04  d E =-.342180E+04
   1 F= -.34217951E+04 E0= -.34217259E+04  d E =-.138391E+00
   1 F= -.34217985E+04 E0= -.34217295E+04  d E =-.342180E+04
   2 F= -.34217972E+04 E0= -.34217287E+04  d E =-.342180E+04
   3 F= -.34217999E+04 E0= -.34217313E+04  d E =-.342180E+04
   1 F= -.34218003E+04 E0= -.34217314E+04  d E =-.137810E+00

       N       E                     dE             d eps       ncg     rms          rms(c)
...
DAV:   4    -0.342180647666E+04   -0.13414E-01   -0.38312E-01  6192   0.952E-01    0.110E+00
DAV:   5    -0.342179995748E+04    0.65192E-02   -0.17873E-01  5776   0.701E-01    0.764E-01
DAV:   6    -0.342180106441E+04   -0.11069E-02   -0.29787E-02  5904   0.315E-01    0.471E-01
DAV:   7    -0.342180122322E+04   -0.15881E-03   -0.14480E-02  5448   0.252E-01    0.210E-01
DAV:   8    -0.342180035716E+04    0.86606E-03   -0.70251E-03  4744   0.152E-01    0.172E-01
DAV:   9    -0.342180034529E+04    0.11870E-04   -0.18929E-03  4824   0.677E-02
   1 F= -.34218003E+04 E0= -.34217314E+04  d E =-.137810E+00

  free  energy   TOTEN  =     -3421.80034529 eV
  energy  without entropy=    -3421.66253559  energy(sigma->0) =    -3421.73144044
```

It started from PET-MAD's structure, slightly shaken. In 13 steps F fell by 0.96 eV, E0 ended at −3421.7314 eV, and the largest force ended at 0.016 eV/Å. The last 5 of those steps, a run of their own, and the second sampling of k took 250 min of wall time on 16 CPU cores.

Its atoms are Sr 1 to 9, Sn 10 to 37, Te 38 to 118 and Pb 119 to 127. These are the relaxed atoms nearest to the defect, and any others that moved far.

| Atom | From the defect (Å) | Offset x, y, z (Å) | Moved (Å) |
|---|---|---|---|
| Sn37 (the defect's) | 0.00 | 0.00 0.00 0.00 |  |
| Sn18 | 2.89 | −2.04 0.01 −2.05 | 0.88 |
| Te42 | 2.89 | 2.00 −0.01 2.09 | 0.58 |
| Te39 | 3.01 | 1.07 2.23 −1.73 | 0.19 |
| Te57 | 3.03 | 1.04 −2.22 −1.77 | 0.18 |
| Te55 | 3.06 | −1.12 2.13 1.88 | 0.18 |
| Te46 | 3.07 | −1.11 −2.18 1.86 | 0.16 |
| Te96 | 3.70 | −3.19 −0.02 1.87 | 0.29 |
| Sn27 | 3.71 | 3.26 0.03 −1.77 | 0.73 |
| Te93 | 4.68 | −3.64 2.33 −1.78 | 0.11 |
| Te111 | 4.69 | −3.64 −2.33 −1.82 | 0.09 |
| Te73 | 4.79 | 3.72 −2.38 1.85 | 0.25 |
| Te82 | 4.79 | 3.73 2.34 1.88 | 0.26 |
| Pb121 | 4.82 | −1.50 −4.47 −1.01 | 0.13 |

These pairs are much closer than any of their kind in the perfect crystal: Sn–Sn at 2.89 Å.

E_defect − E_perfect = −3421.7314 − (−3397.9010) = −23.830 eV.

With the second sampling of k the same atoms gave this.

```
   1 F= -.34218088E+04 E0= -.34217388E+04  d E =-.139995E+00
```

There the difference is −3421.7389 − (−3397.8383) = −23.901 eV, which is the one used, as that mesh is denser. The error bar is √(0.070² + 0.001²), which is rounded to 0.07 eV.

Against the pure elements, E_f = −23.901 − (−24.336) = 0.44 ± 0.07 eV. It becomes 0.44 − (−0.55) = 0.99 eV when fixed by the rival phases.

#### The Sn-on-Sr antisite, on site Sr3

##### Charge 0

VASP printed this energy after each step of the relaxation, in eV, and then these last iterations.

```
   1 F= -.34034319E+04 E0= -.34033637E+04  d E =-.136496E+00
   1 F= -.34035996E+04 E0= -.34035389E+04  d E =-.340360E+04
   2 F= -.34036396E+04 E0= -.34035787E+04  d E =-.340364E+04
   3 F= -.34036447E+04 E0= -.34035846E+04  d E =-.340364E+04
   4 F= -.34036490E+04 E0= -.34035894E+04  d E =-.340365E+04
   5 F= -.34036549E+04 E0= -.34035954E+04  d E =-.340365E+04
   6 F= -.34036367E+04 E0= -.34035797E+04  d E =-.340364E+04
   7 F= -.34036563E+04 E0= -.34035972E+04  d E =-.340366E+04
   8 F= -.34035932E+04 E0= -.34035305E+04  d E =-.340359E+04
   1 F= -.34036576E+04 E0= -.34036001E+04  d E =-.115013E+00

       N       E                     dE             d eps       ncg     rms          rms(c)
...
DAV:  10    -0.340366418657E+04   -0.22915E-02   -0.79243E-02  5720   0.388E-01    0.139E+00
DAV:  11    -0.340366349862E+04    0.68795E-03   -0.64997E-02  4992   0.329E-01    0.677E-01
DAV:  12    -0.340365626589E+04    0.72327E-02   -0.12596E-02  4896   0.195E-01    0.397E-01
DAV:  13    -0.340365599787E+04    0.26802E-03   -0.84148E-03  4864   0.797E-02    0.402E-01
DAV:  14    -0.340365743230E+04   -0.14344E-02   -0.10257E-03  4192   0.554E-02    0.380E-01
DAV:  15    -0.340365758830E+04   -0.15600E-03   -0.81065E-04  3856   0.309E-02
   1 F= -.34036576E+04 E0= -.34036001E+04  d E =-.115013E+00

  free  energy   TOTEN  =     -3403.65758830 eV
  energy  without entropy=    -3403.54257552  energy(sigma->0) =    -3403.60008191
```

It started from PET-MAD's structure, slightly shaken. In 10 steps F fell by 0.23 eV, E0 ended at −3403.6001 eV, and the largest force ended at 0.057 eV/Å. The relaxation took 305 min of wall time on 16 CPU cores.

Its atoms are Sr 1 to 8, Sn 9 to 36, Te 37 to 117 and Pb 118 to 126. These are the relaxed atoms nearest to the defect, and any others that moved far.

| Atom | From the defect (Å) | Offset x, y, z (Å) | Moved (Å) |
|---|---|---|---|
| Sn9 (the defect's) | 0.00 | 0.00 0.00 0.00 | 0.51 |
| Te62 | 3.11 | 0.06 −0.04 3.11 | 0.04 |
| Te84 | 3.14 | 2.19 −2.23 0.30 | 0.02 |
| Te66 | 3.15 | 2.18 2.24 0.32 | 0.05 |
| Te57 | 3.17 | −2.23 −2.22 0.32 | 0.05 |
| Te39 | 3.18 | −2.22 2.25 0.32 | 0.07 |
| Te63 | 3.85 | −2.13 0.02 −3.20 | 0.03 |
| Te50 | 3.86 | −0.18 −2.18 −3.18 | 0.06 |
| Te59 | 3.88 | −0.19 2.22 −3.18 | 0.05 |
| Te90 | 3.92 | 2.31 0.01 −3.16 | 0.06 |
| Te78 | 4.42 | 2.04 −2.31 3.17 | 0.05 |
| Sr8 | 4.50 | −4.47 0.03 −0.52 | 0.02 |
| Te60 | 4.51 | −2.19 2.31 3.19 | 0.03 |
| Sr5 | 4.51 | 4.48 0.02 −0.52 | 0.02 |

E_defect − E_perfect = −3403.6001 − (−3397.9010) = −5.699 eV.

The error bar lacks the part for the sampling of k, which wasn't measured. The error bar is √(0.000² + 0.018²), which is rounded to 0.02 eV.

Against the pure elements, E_f = −5.699 + (−14.832) − (−24.336) = 3.80 ± 0.02 eV. It becomes 3.80 + (−4.06) − (−0.55) = 0.30 eV when fixed by the rival phases.

#### The Sn-on-Pb antisite, on site Pb2

##### Charge 0

VASP printed this energy after each step of the relaxation, in eV, and then these last iterations.

```
   1 F= -.33657503E+04 E0= -.33656783E+04  d E =-.143950E+00
   1 F= -.33659407E+04 E0= -.33658846E+04  d E =-.112326E+00
   1 F= -.33659926E+04 E0= -.33659395E+04  d E =-.106123E+00

       N       E                     dE             d eps       ncg     rms          rms(c)
...
DAV:  19    -0.336599599123E+04   -0.19602E-02   -0.19209E-02  5768   0.160E-01    0.131E+00
DAV:  20    -0.336599687177E+04   -0.88054E-03   -0.28469E-03  4936   0.731E-02    0.111E+00
DAV:  21    -0.336599233315E+04    0.45386E-02   -0.27092E-02  5672   0.281E-01    0.433E-01
DAV:  22    -0.336599250275E+04   -0.16960E-03   -0.13622E-02  4760   0.131E-01    0.344E-01
DAV:  23    -0.336599270244E+04   -0.19969E-03   -0.32994E-03  5104   0.618E-02    0.332E-01
DAV:  24    -0.336599258984E+04    0.11260E-03   -0.38017E-04  2912   0.320E-02
   1 F= -.33659926E+04 E0= -.33659395E+04  d E =-.106123E+00

  free  energy   TOTEN  =     -3365.99258984 eV
  energy  without entropy=    -3365.88646700  energy(sigma->0) =    -3365.93952842
```

It started from PET-MAD's structure, slightly shaken. In 3 steps F fell by 0.24 eV, E0 ended at −3365.9395 eV, and the largest force ended at 0.055 eV/Å. The relaxation took 305 min of wall time on 16 CPU cores.

Its atoms are Sr 1 to 9, Sn 10 to 37, Te 38 to 118 and Pb 119 to 126. These are the relaxed atoms nearest to the defect, and any others that moved far.

| Atom | From the defect (Å) | Offset x, y, z (Å) | Moved (Å) |
|---|---|---|---|
| Sn19 (the defect's) | 0.00 | 0.00 0.00 0.00 | 0.03 |
| Te41 | 3.12 | −0.01 −0.02 3.12 | 0.04 |
| Te65 | 3.14 | 2.16 −2.28 −0.03 | 0.07 |
| Te74 | 3.16 | 2.18 2.28 −0.03 | 0.07 |
| Te47 | 3.19 | −2.23 2.29 −0.02 | 0.06 |
| Te38 | 3.21 | −2.25 −2.29 −0.04 | 0.06 |
| Te63 | 3.24 | 0.07 −0.04 −3.24 | 0.06 |
| Pb122 | 4.46 | 4.46 0.00 −0.01 | 0.02 |
| Te79 | 4.47 | 2.02 −2.29 −3.27 | 0.02 |
| Pb125 | 4.50 | −4.50 0.01 0.00 | 0.01 |
| Te61 | 4.51 | −2.16 2.27 −3.24 | 0.02 |
| Sn24 | 4.52 | 2.22 2.15 3.29 | 0.02 |
| Sn14 | 4.54 | −2.25 2.16 3.30 | 0.02 |
| Sn11 | 4.54 | −0.03 −4.54 −0.02 | 0.01 |

E_defect − E_perfect = −3365.9395 − (−3397.9010) = 31.961 eV.

The error bar lacks the part for the sampling of k, which wasn't measured. The error bar is √(0.000² + 0.010²), which is rounded to 0.01 eV.

Against the pure elements, E_f = 31.961 − (−24.336) + (−55.900) = 0.40 ± 0.01 eV. It becomes 0.40 − (−0.55) + (−0.96) = −0.02 eV when fixed by the rival phases.

#### The Sn-on-Te antisite, on site Te15

##### Charge 0

VASP printed this energy after each step of the relaxation, in eV, and then these last iterations.

```
   1 F= -.33971561E+04 E0= -.33970721E+04  d E =-.167974E+00
   1 F= -.33973464E+04 E0= -.33972697E+04  d E =-.339735E+04
   2 F= -.33973878E+04 E0= -.33973125E+04  d E =-.339739E+04
   3 F= -.33973990E+04 E0= -.33973245E+04  d E =-.339740E+04
   4 F= -.33974043E+04 E0= -.33973307E+04  d E =-.339740E+04
   5 F= -.33974091E+04 E0= -.33973361E+04  d E =-.339741E+04
   6 F= -.33974123E+04 E0= -.33973393E+04  d E =-.339741E+04
   7 F= -.33974139E+04 E0= -.33973403E+04  d E =-.339741E+04
   8 F= -.33974186E+04 E0= -.33973438E+04  d E =-.339742E+04
   9 F= -.33974195E+04 E0= -.33973433E+04  d E =-.339742E+04
  10 F= -.33974221E+04 E0= -.33973455E+04  d E =-.339742E+04
  11 F= -.33974242E+04 E0= -.33973474E+04  d E =-.339742E+04
  12 F= -.33974252E+04 E0= -.33973488E+04  d E =-.339743E+04
  13 F= -.33974272E+04 E0= -.33973513E+04  d E =-.339743E+04
   1 F= -.33974286E+04 E0= -.33973524E+04  d E =-.152315E+00

       N       E                     dE             d eps       ncg     rms          rms(c)
...
DAV:   3    -0.339742161873E+04    0.15078E+00   -0.38738E-01  5872   0.193E+00    0.117E+00
DAV:   4    -0.339742839542E+04   -0.67767E-02   -0.17727E-01  6184   0.624E-01    0.675E-01
DAV:   5    -0.339742864436E+04   -0.24895E-03   -0.56826E-02  5464   0.386E-01    0.522E-01
DAV:   6    -0.339742884907E+04   -0.20470E-03   -0.11504E-02  5696   0.163E-01    0.375E-01
DAV:   7    -0.339742878070E+04    0.68367E-04   -0.41331E-03  4656   0.120E-01    0.132E-01
DAV:   8    -0.339742855373E+04    0.22697E-03   -0.14561E-03  4264   0.788E-02
   1 F= -.33974286E+04 E0= -.33973524E+04  d E =-.152315E+00

  free  energy   TOTEN  =     -3397.42855373 eV
  energy  without entropy=    -3397.27623903  energy(sigma->0) =    -3397.35239638
```

It started from PET-MAD's structure, slightly shaken. In 15 steps F fell by 0.27 eV, E0 ended at −3397.3524 eV, and the largest force ended at 0.017 eV/Å. The relaxation took 305 min of wall time on 16 CPU cores.

Its atoms are Sr 1 to 9, Sn 10 to 37, Te 38 to 117 and Pb 118 to 126. These are the relaxed atoms nearest to the defect, and any others that moved far.

| Atom | From the defect (Å) | Offset x, y, z (Å) | Moved (Å) |
|---|---|---|---|
| Sn19 (the defect's) | 0.00 | 0.00 0.00 0.00 | 0.15 |
| Te57 | 2.87 | 0.10 −0.01 −2.87 | 0.08 |
| Te116 | 2.94 | −1.99 2.15 −0.02 | 0.15 |
| Te107 | 2.94 | −2.00 −2.15 0.03 | 0.14 |
| Te53 | 3.17 | 2.32 −2.17 0.00 | 0.09 |
| Te62 | 3.18 | 2.32 2.18 −0.03 | 0.10 |
| Te38 | 3.29 | 0.06 −0.02 3.29 | 0.09 |
| Te78 | 4.31 | 4.31 −0.01 −0.06 | 0.02 |
| Sn30 | 4.45 | −2.20 −2.27 3.14 | 0.09 |
| Pb125 | 4.48 | −2.20 2.29 3.16 | 0.06 |
| Te43 | 4.50 | 0.09 −4.50 −0.02 | 0.06 |
| Te60 | 4.52 | 0.10 4.52 −0.02 | 0.06 |
| Sn11 | 4.57 | 2.29 −2.29 3.24 | 0.03 |
| Pb119 | 4.59 | 2.28 2.32 3.24 | 0.04 |

E_defect − E_perfect = −3397.3524 − (−3397.9010) = 0.549 eV.

The error bar lacks the part for the sampling of k, which wasn't measured. The error bar is √(0.000² + 0.001²), which is rounded to 0.01 eV.

Against the pure elements, E_f = 0.549 − (−24.336) + (−25.246) = −0.36 ± 0.01 eV. It becomes −0.36 − (−0.55) + (0.02) = 0.21 eV when fixed by the rival phases.

#### The Pb vacancy, on site Pb2

##### Charge 0

VASP printed this energy after each step of the relaxation, in eV, and then these last iterations.

```
   1 F= -.33402725E+04 E0= -.33401660E+04  d E =-.213170E+00
   1 F= -.33405079E+04 E0= -.33404141E+04  d E =-.334051E+04
   2 F= -.33405619E+04 E0= -.33404710E+04  d E =-.334056E+04
   3 F= -.33405738E+04 E0= -.33404832E+04  d E =-.334057E+04
   4 F= -.33405784E+04 E0= -.33404869E+04  d E =-.334058E+04
   5 F= -.33405816E+04 E0= -.33404907E+04  d E =-.334058E+04
   1 F= -.33405811E+04 E0= -.33404902E+04  d E =-.181627E+00

       N       E                     dE             d eps       ncg     rms          rms(c)
DAV:   1    -0.334059912195E+04   -0.33406E+04   -0.98170E-02  5840   0.571E-01    0.554E-01
DAV:   2    -0.334058930432E+04    0.98176E-02   -0.13751E-01  5712   0.666E-01    0.437E-01
DAV:   3    -0.334058094442E+04    0.83599E-02   -0.37157E-02  5180   0.331E-01    0.148E-01
DAV:   4    -0.334058100236E+04   -0.57937E-04   -0.59198E-03  4244   0.981E-02    0.159E-01
DAV:   5    -0.334058105237E+04   -0.50010E-04   -0.10805E-03  4064   0.452E-02
   1 F= -.33405811E+04 E0= -.33404902E+04  d E =-.181627E+00

  free  energy   TOTEN  =     -3340.58105237 eV
  energy  without entropy=    -3340.39942564  energy(sigma->0) =    -3340.49023900
```

It started from PET-MAD's structure, slightly shaken. In 7 steps F fell by 0.31 eV, E0 ended at −3340.4902 eV, and the largest force ended at 0.044 eV/Å. The relaxation took 305 min of wall time on 16 CPU cores.

Its atoms are Sr 1 to 9, Sn 10 to 36, Te 37 to 117 and Pb 118 to 125. These are the relaxed atoms nearest to the defect, and any others that moved far.

| Atom | From the defect (Å) | Offset x, y, z (Å) | Moved (Å) |
|---|---|---|---|
| Te40 | 2.99 | 0.00 −0.02 2.99 | 0.19 |
| Te62 | 3.16 | 0.09 −0.03 −3.16 | 0.13 |
| Te64 | 3.25 | 2.21 −2.38 0.01 | 0.05 |
| Te73 | 3.28 | 2.25 2.39 0.01 | 0.06 |
| Te46 | 3.28 | −2.25 2.38 0.02 | 0.06 |
| Te37 | 3.30 | −2.28 −2.39 0.00 | 0.06 |
| Te78 | 4.43 | 2.01 −2.27 −3.23 | 0.06 |
| Pb121 | 4.43 | 4.43 −0.01 0.01 | 0.04 |
| Pb124 | 4.45 | −4.45 0.00 0.01 | 0.03 |
| Te60 | 4.46 | −2.14 2.27 −3.18 | 0.06 |
| Sn14 | 4.48 | −2.20 2.13 3.27 | 0.07 |
| Sn23 | 4.48 | 2.21 2.13 3.27 | 0.07 |
| Te87 | 4.49 | 2.27 2.20 −3.18 | 0.11 |
| Sn11 | 4.52 | −0.01 −4.52 0.01 | 0.03 |

E_defect − E_perfect = −3340.4902 − (−3397.9010) = 57.411 eV.

The error bar lacks the part for the sampling of k, which wasn't measured. The error bar is √(0.000² + 0.006²), which is rounded to 0.01 eV.

Against the pure elements, E_f = 57.411 + (−55.900) = 1.51 ± 0.01 eV. It becomes 1.51 + (−0.96) = 0.55 eV when fixed by the rival phases.

#### The Pb interstitial, from void 41

##### Charge 0

VASP printed this energy after each step of the relaxation, in eV, and then these last iterations.

```
   1 F= -.34524394E+04 E0= -.34523763E+04  d E =-.126227E+00
   1 F= -.34531551E+04 E0= -.34530944E+04  d E =-.121292E+00
   1 F= -.34533364E+04 E0= -.34532808E+04  d E =-.111080E+00

       N       E                     dE             d eps       ncg     rms          rms(c)
DAV:   1    -0.345333631808E+04   -0.34533E+04   -0.17020E-03  3255   0.704E-02    0.446E-02
DAV:   2    -0.345333636018E+04   -0.42108E-04   -0.48960E-04  2835   0.432E-02    0.470E-02
DAV:   3    -0.345333638360E+04   -0.23415E-04   -0.25376E-04  2820   0.337E-02
   1 F= -.34533364E+04 E0= -.34532808E+04  d E =-.111080E+00

  free  energy   TOTEN  =     -3453.33638360 eV
  energy  without entropy=    -3453.22530401  energy(sigma->0) =    -3453.28084380
```

It started from PET-MAD's structure, slightly shaken. In 3 steps F fell by 0.90 eV, E0 ended at −3453.2808 eV, and the largest force ended at 0.333 eV/Å. The relaxation and the second sampling of k took 303 min of wall time on 60 CPU cores.

Its atoms are Sr 1 to 9, Sn 10 to 36, Te 37 to 117 and Pb 118 to 127. These are the relaxed atoms nearest to the defect, and any others that moved far.

| Atom | From the defect (Å) | Offset x, y, z (Å) | Moved (Å) |
|---|---|---|---|
| Pb127 (the defect's) | 0.00 | 0.00 0.00 0.00 |  |
| Te41 | 2.97 | 2.01 −0.05 2.19 | 0.71 |
| Sn18 | 3.02 | −2.12 −0.05 −2.16 | 0.94 |
| Te54 | 3.11 | −1.11 2.18 1.91 | 0.19 |
| Te38 | 3.13 | 1.03 2.28 −1.89 | 0.18 |
| Te45 | 3.16 | −1.11 −2.30 1.87 | 0.16 |
| Te56 | 3.16 | 0.97 −2.31 −1.93 | 0.13 |
| Sn27 | 3.61 | 3.10 0.01 −1.84 | 0.64 |
| Te95 | 3.63 | −3.15 −0.05 1.80 | 0.26 |
| Te81 | 4.74 | 3.71 2.31 1.84 | 0.25 |
| Te92 | 4.78 | −3.71 2.33 −1.90 | 0.18 |
| Te72 | 4.79 | 3.70 −2.43 1.81 | 0.26 |
| Te110 | 4.84 | −3.71 −2.42 −1.95 | 0.20 |
| Pb120 | 4.88 | −1.57 −4.51 −1.03 | 0.07 |

These pairs are much closer than any of their kind in the perfect crystal: Sn–Pb at 3.02 Å and Sn–Pb at 3.61 Å.

E_defect − E_perfect = −3453.2808 − (−3397.9010) = −55.380 eV.

With the second sampling of k the same atoms gave this.

```
   1 F= -.34533074E+04 E0= -.34532405E+04  d E =-.133769E+00
```

There the difference is −3453.2405 − (−3397.8383) = −55.402 eV, which is the one used, as that mesh is denser. The error bar is √(0.022² + 0.897²), which is rounded to 0.90 eV.

Against the pure elements, E_f = −55.402 − (−55.900) = 0.50 ± 0.90 eV. It becomes 0.50 − (−0.96) = 1.46 eV when fixed by the rival phases.

#### The Pb-on-Sr antisite, on site Sr3

##### Charge 0

VASP printed this energy after each step of the relaxation, in eV, and then these last iterations.

```
   1 F= -.34355013E+04 E0= -.34354322E+04  d E =-.138244E+00
   1 F= -.34356648E+04 E0= -.34356061E+04  d E =-.343566E+04
   2 F= -.34357047E+04 E0= -.34356475E+04  d E =-.343570E+04
   3 F= -.34357120E+04 E0= -.34356549E+04  d E =-.343571E+04
   4 F= -.34357151E+04 E0= -.34356586E+04  d E =-.343572E+04
   5 F= -.34357168E+04 E0= -.34356602E+04  d E =-.343572E+04
   6 F= -.34357195E+04 E0= -.34356624E+04  d E =-.343572E+04
   1 F= -.34357205E+04 E0= -.34356626E+04  d E =-.115868E+00
   1 F= -.34357161E+04 E0= -.34356561E+04  d E =-.120042E+00
   1 F= -.34357216E+04 E0= -.34356631E+04  d E =-.117025E+00
   1 F= -.34357179E+04 E0= -.34356616E+04  d E =-.112745E+00

       N       E                     dE             d eps       ncg     rms          rms(c)
...
DAV:   6    -0.343572699710E+04    0.18361E-01   -0.35121E-01  5736   0.869E-01    0.162E+00
DAV:   7    -0.343572417462E+04    0.28225E-02   -0.11142E-01  6224   0.396E-01    0.124E+00
DAV:   8    -0.343571755702E+04    0.66176E-02   -0.32045E-02  5896   0.287E-01    0.463E-01
DAV:   9    -0.343571786297E+04   -0.30595E-03   -0.21988E-02  5824   0.211E-01    0.349E-01
DAV:  10    -0.343571801447E+04   -0.15150E-03   -0.56819E-03  5048   0.978E-02    0.377E-01
DAV:  11    -0.343571793384E+04    0.80629E-04   -0.42880E-04  3088   0.342E-02
   1 F= -.34357179E+04 E0= -.34356616E+04  d E =-.112745E+00

  free  energy   TOTEN  =     -3435.71793384 eV
  energy  without entropy=    -3435.60518906  energy(sigma->0) =    -3435.66156145
```

It started from PET-MAD's structure, slightly shaken. In 11 steps F fell by 0.22 eV, E0 ended at −3435.6616 eV, and the largest force ended at 0.079 eV/Å. The relaxation took 305 min of wall time on 16 CPU cores.

Its atoms are Sr 1 to 8, Sn 9 to 35, Te 36 to 116 and Pb 117 to 126. These are the relaxed atoms nearest to the defect, and any others that moved far.

| Atom | From the defect (Å) | Offset x, y, z (Å) | Moved (Å) |
|---|---|---|---|
| Pb117 (the defect's) | 0.00 | 0.00 0.00 0.00 | 0.30 |
| Te83 | 3.20 | 2.21 −2.25 0.51 | 0.01 |
| Te65 | 3.21 | 2.20 2.27 0.53 | 0.01 |
| Te56 | 3.23 | −2.26 −2.25 0.52 | 0.02 |
| Te38 | 3.24 | −2.24 2.27 0.54 | 0.03 |
| Te61 | 3.33 | 0.07 −0.04 3.33 | 0.02 |
| Te62 | 3.68 | −2.13 0.02 −3.00 | 0.02 |
| Te49 | 3.72 | −0.17 −2.20 −2.99 | 0.03 |
| Te58 | 3.73 | −0.18 2.23 −2.99 | 0.03 |
| Te89 | 3.77 | 2.32 0.01 −2.97 | 0.04 |
| Sr8 | 4.48 | −4.47 0.02 −0.31 | 0.02 |
| Sr5 | 4.49 | 4.47 0.02 −0.31 | 0.01 |
| Sr2 | 4.52 | −0.05 −4.51 −0.37 | 0.01 |
| Sr1 | 4.54 | −0.04 4.53 −0.35 | 0.01 |

E_defect − E_perfect = −3435.6616 − (−3397.9010) = −37.761 eV.

The error bar lacks the part for the sampling of k, which wasn't measured. The error bar is √(0.000² + 0.012²), which is rounded to 0.01 eV.

Against the pure elements, E_f = −37.761 + (−14.832) − (−55.900) = 3.31 ± 0.01 eV. It becomes 3.31 + (−4.06) − (−0.96) = 0.21 eV when fixed by the rival phases.

#### The Pb-on-Sn antisite, on site Sn9

##### Charge 0

VASP printed this energy after each step of the relaxation, in eV, and then these last iterations.

```
   1 F= -.34297574E+04 E0= -.34296850E+04  d E =-.144675E+00
   1 F= -.34299440E+04 E0= -.34298883E+04  d E =-.342994E+04
   2 F= -.34299792E+04 E0= -.34299252E+04  d E =-.342998E+04
   3 F= -.34299872E+04 E0= -.34299337E+04  d E =-.342999E+04
   4 F= -.34299897E+04 E0= -.34299363E+04  d E =-.342999E+04
   5 F= -.34299941E+04 E0= -.34299408E+04  d E =-.342999E+04
   6 F= -.34299929E+04 E0= -.34299382E+04  d E =-.342999E+04
   7 F= -.34299955E+04 E0= -.34299407E+04  d E =-.343000E+04
   8 F= -.34299945E+04 E0= -.34299403E+04  d E =-.342999E+04
   9 F= -.34300012E+04 E0= -.34299462E+04  d E =-.343000E+04
  10 F= -.34299968E+04 E0= -.34299397E+04  d E =-.343000E+04
  11 F= -.34300059E+04 E0= -.34299498E+04  d E =-.343001E+04
  12 F= -.34300036E+04 E0= -.34299488E+04  d E =-.343000E+04
  13 F= -.34300088E+04 E0= -.34299535E+04  d E =-.343001E+04
  14 F= -.34300039E+04 E0= -.34299464E+04  d E =-.343000E+04
   1 F= -.34300039E+04 E0= -.34299465E+04  d E =-.114631E+00
   1 F= -.34300038E+04 E0= -.34299465E+04  d E =-.114619E+00
   1 F= -.34300106E+04 E0= -.34299543E+04  d E =-.343001E+04
   1 F= -.34300121E+04 E0= -.34299566E+04  d E =-.111017E+00

       N       E                     dE             d eps       ncg     rms          rms(c)
...
DAV:   4    -0.342999981902E+04   -0.71260E-01   -0.13972E+00  6208   0.130E+00    0.130E+00
DAV:   5    -0.343001146609E+04   -0.11647E-01   -0.20580E-01  5592   0.558E-01    0.119E+00
DAV:   6    -0.343001405875E+04   -0.25927E-02   -0.30048E-02  5952   0.254E-01    0.814E-01
DAV:   7    -0.343001270354E+04    0.13552E-02   -0.13033E-02  5504   0.164E-01    0.502E-01
DAV:   8    -0.343001190318E+04    0.80036E-03   -0.64283E-03  5432   0.109E-01    0.234E-01
DAV:   9    -0.343001207125E+04   -0.16807E-03   -0.24822E-03  4176   0.578E-02
   1 F= -.34300121E+04 E0= -.34299566E+04  d E =-.111017E+00

  free  energy   TOTEN  =     -3430.01207125 eV
  energy  without entropy=    -3429.90105444  energy(sigma->0) =    -3429.95656284
```

It started from PET-MAD's structure, slightly shaken. In 19 steps F fell by 0.25 eV, E0 ended at −3429.9566 eV, and the largest force ended at 0.018 eV/Å. The last 3 of those steps, a run of their own, and the second sampling of k took 259 min of wall time on 16 CPU cores.

Its atoms are Sr 1 to 9, Sn 10 to 35, Te 36 to 116 and Pb 117 to 126. These are the relaxed atoms nearest to the defect, and any others that moved far.

| Atom | From the defect (Å) | Offset x, y, z (Å) | Moved (Å) |
|---|---|---|---|
| Pb117 (the defect's) | 0.00 | 0.00 0.00 0.00 | 0.19 |
| Te91 | 3.10 | −2.04 2.28 −0.49 | 0.04 |
| Te109 | 3.12 | −2.05 −2.30 −0.52 | 0.06 |
| Te94 | 3.35 | −1.42 −0.01 3.04 | 0.06 |
| Te37 | 3.38 | 2.47 2.25 −0.50 | 0.07 |
| Te55 | 3.40 | 2.47 −2.27 −0.54 | 0.07 |
| Te60 | 3.49 | 0.33 −0.01 −3.48 | 0.01 |
| Te44 | 3.85 | 0.55 −2.24 3.08 | 0.02 |
| Te53 | 3.85 | 0.56 2.21 3.10 | 0.02 |
| Te40 | 4.30 | 3.09 −0.02 2.99 | 0.01 |
| Sn26 | 4.46 | 4.45 0.00 −0.28 | 0.34 |
| Sn27 | 4.50 | −1.90 2.27 −3.39 | 0.03 |
| Sn35 | 4.52 | −4.52 0.00 −0.23 | 0.28 |
| Pb120 | 4.53 | −0.05 −4.52 0.26 | 0.06 |

E_defect − E_perfect = −3429.9566 − (−3397.9010) = −32.056 eV.

With the second sampling of k the same atoms gave this.

```
   1 F= -.34299569E+04 E0= -.34298886E+04  d E =-.136688E+00
```

There the difference is −3429.8886 − (−3397.8383) = −32.050 eV, which is the one used, as that mesh is denser. The error bar is √(0.005² + 0.001²), which is rounded to 0.01 eV.

Against the pure elements, E_f = −32.050 + (−24.336) − (−55.900) = −0.49 ± 0.01 eV. It becomes −0.49 + (−0.55) − (−0.96) = −0.07 eV when fixed by the rival phases.

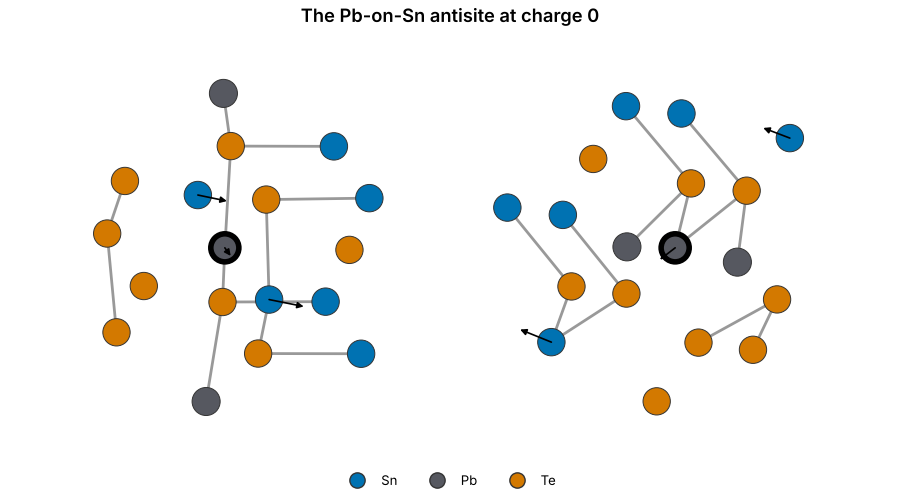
The relaxed atoms within 4.9 Å of the Pb-on-Sn antisite at charge 0, in two views. The defect's own atom has a thick black ring. An arrow starts at an atom's new place and shows the move that brought it there, 3 times enlarged, where that is over 0.1 Å.

#### The Pb-on-Te antisite, on site Te15

##### Charge 0

VASP printed this energy after each step of the relaxation, in eV, and then these last iterations.

```
   1 F= -.34287071E+04 E0= -.34286178E+04  d E =-.178747E+00
   1 F= -.34289045E+04 E0= -.34288160E+04  d E =-.342890E+04
   2 F= -.34289464E+04 E0= -.34288578E+04  d E =-.342895E+04
   3 F= -.34289636E+04 E0= -.34288757E+04  d E =-.342896E+04
   4 F= -.34289736E+04 E0= -.34288869E+04  d E =-.342897E+04
   1 F= -.34289729E+04 E0= -.34288861E+04  d E =-.173611E+00
   1 F= -.34289729E+04 E0= -.34288861E+04  d E =-.173677E+00
   1 F= -.34289807E+04 E0= -.34288946E+04  d E =-.342898E+04
   2 F= -.34289855E+04 E0= -.34289005E+04  d E =-.342899E+04
   3 F= -.34289535E+04 E0= -.34288718E+04  d E =-.342895E+04
   4 F= -.34286352E+04 E0= -.34285580E+04  d E =-.342864E+04
   5 F= -.34279683E+04 E0= -.34278929E+04  d E =-.342797E+04
   6 F= -.34286586E+04 E0= -.34285817E+04  d E =-.342866E+04
   7 F= -.34288661E+04 E0= -.34287838E+04  d E =-.342887E+04
   8 F= -.34289429E+04 E0= -.34288573E+04  d E =-.342894E+04
   9 F= -.34289661E+04 E0= -.34288806E+04  d E =-.342897E+04
  10 F= -.34289861E+04 E0= -.34289016E+04  d E =-.342899E+04
  11 F= -.34289995E+04 E0= -.34289160E+04  d E =-.342900E+04
  12 F= -.34290189E+04 E0= -.34289375E+04  d E =-.342902E+04
  13 F= -.34289808E+04 E0= -.34289076E+04  d E =-.342898E+04
  14 F= -.34290415E+04 E0= -.34289635E+04  d E =-.342904E+04
  15 F= -.34290598E+04 E0= -.34289829E+04  d E =-.342906E+04
  16 F= -.34290817E+04 E0= -.34290064E+04  d E =-.342908E+04
  17 F= -.34291067E+04 E0= -.34290302E+04  d E =-.342911E+04
  18 F= -.34291313E+04 E0= -.34290554E+04  d E =-.342913E+04
  19 F= -.34291414E+04 E0= -.34290675E+04  d E =-.342914E+04
  20 F= -.34291641E+04 E0= -.34290900E+04  d E =-.342916E+04
  21 F= -.34291810E+04 E0= -.34291077E+04  d E =-.342918E+04
  22 F= -.34291858E+04 E0= -.34291132E+04  d E =-.342919E+04
  23 F= -.34291919E+04 E0= -.34291189E+04  d E =-.342919E+04
  24 F= -.34291897E+04 E0= -.34291162E+04  d E =-.342919E+04
  25 F= -.34291962E+04 E0= -.34291229E+04  d E =-.342920E+04
  26 F= -.34291962E+04 E0= -.34291232E+04  d E =-.342920E+04
   1 F= -.34291979E+04 E0= -.34291250E+04  d E =-.145782E+00
   1 F= -.34290478E+04 E0= -.34289735E+04  d E =-.148550E+00
   1 F= -.34291986E+04 E0= -.34291256E+04  d E =-.146067E+00

       N       E                     dE             d eps       ncg     rms          rms(c)
...
DAV:  19    -0.342919788437E+04   -0.12965E-02   -0.25331E-02  6255   0.196E-01    0.119E+00
DAV:  20    -0.342920006089E+04   -0.21765E-02   -0.46309E-03  5100   0.946E-02    0.898E-01
DAV:  21    -0.342920007728E+04   -0.16387E-04   -0.14269E-02  5430   0.221E-01    0.647E-01
DAV:  22    -0.342919825026E+04    0.18270E-02   -0.10090E-02  5025   0.188E-01    0.507E-01
DAV:  23    -0.342919859915E+04   -0.34889E-03   -0.27210E-03  4905   0.608E-02    0.472E-01
DAV:  24    -0.342919861624E+04   -0.17091E-04   -0.89411E-05  2745   0.223E-02
   1 F= -.34291986E+04 E0= -.34291256E+04  d E =-.146067E+00

  free  energy   TOTEN  =     -3429.19861624 eV
  energy  without entropy=    -3429.05254967  energy(sigma->0) =    -3429.12558296
```

It started from PET-MAD's structure, slightly shaken. In 36 steps F fell by 0.49 eV, E0 ended at −3429.1256 eV, and the largest force ended at 0.033 eV/Å. The last 30 of those steps, a run of their own, took 378 min of wall time on 60 CPU cores.

Its atoms are Sr 1 to 9, Sn 10 to 36, Te 37 to 116 and Pb 117 to 126. These are the relaxed atoms nearest to the defect, and any others that moved far.

| Atom | From the defect (Å) | Offset x, y, z (Å) | Moved (Å) |
|---|---|---|---|
| Pb117 (the defect's) | 0.00 | 0.00 0.00 0.00 | 0.18 |
| Te56 | 2.97 | 0.00 −0.02 −2.97 | 0.08 |
| Te115 | 3.16 | −2.34 2.12 −0.03 | 0.25 |
| Te106 | 3.17 | −2.12 −2.35 0.02 | 0.13 |
| Te61 | 3.17 | 2.12 2.36 −0.02 | 0.26 |
| Te52 | 3.17 | 2.33 −2.15 0.03 | 0.10 |
| Te37 | 3.41 | 0.01 −0.06 3.41 | 0.20 |
| Te77 | 4.40 | 4.39 −0.13 −0.04 | 0.15 |
| Te104 | 4.41 | −4.41 0.08 −0.05 | 0.25 |
| Te42 | 4.45 | −0.11 −4.45 −0.02 | 0.23 |
| Te59 | 4.47 | 0.10 4.47 −0.02 | 0.08 |
| Pb125 | 4.55 | −2.24 2.28 3.24 | 0.02 |
| Pb119 | 4.56 | 2.25 2.28 3.24 | 0.02 |
| Sn29 | 4.58 | −2.24 −2.32 3.25 | 0.05 |
| Sn18 | 10.79 | −0.67 −4.47 −9.80 | 0.31 |

E_defect − E_perfect = −3429.1256 − (−3397.9010) = −31.225 eV.

The error bar lacks the part for the sampling of k, which wasn't measured. The error bar is √(0.000² + 0.003²), which is rounded to 0.01 eV.

Against the pure elements, E_f = −31.225 − (−55.900) + (−25.246) = −0.57 ± 0.01 eV. It becomes −0.57 − (−0.96) + (0.02) = 0.41 eV when fixed by the rival phases.

#### The Te vacancy, on site Te17

##### Charge 0

VASP printed this energy after each step of the relaxation, in eV, and then these last iterations.

```
   1 F= -.33716614E+04 E0= -.33715859E+04  d E =-.151132E+00
   1 F= -.33718877E+04 E0= -.33718221E+04  d E =-.337189E+04
   2 F= -.33719234E+04 E0= -.33718569E+04  d E =-.337192E+04
   3 F= -.33719420E+04 E0= -.33718751E+04  d E =-.337194E+04
   4 F= -.33719509E+04 E0= -.33718840E+04  d E =-.337195E+04
   5 F= -.33719537E+04 E0= -.33718871E+04  d E =-.337195E+04
   6 F= -.33719559E+04 E0= -.33718888E+04  d E =-.337196E+04
   7 F= -.33719619E+04 E0= -.33718944E+04  d E =-.337196E+04
   8 F= -.33719645E+04 E0= -.33718966E+04  d E =-.337196E+04
   1 F= -.33719641E+04 E0= -.33718965E+04  d E =-.135210E+00

       N       E                     dE             d eps       ncg     rms          rms(c)
DAV:   1    -0.337196721646E+04   -0.33720E+04   -0.21133E-02  5304   0.302E-01    0.252E-01
DAV:   2    -0.337196474414E+04    0.24723E-02   -0.10521E-02  4592   0.250E-01    0.168E-01
DAV:   3    -0.337196414354E+04    0.60060E-03   -0.32042E-03  4440   0.102E-01    0.117E-01
DAV:   4    -0.337196410463E+04    0.38912E-04   -0.11789E-03  3920   0.454E-02
   1 F= -.33719641E+04 E0= -.33718965E+04  d E =-.135210E+00

  free  energy   TOTEN  =     -3371.96410463 eV
  energy  without entropy=    -3371.82889497  energy(sigma->0) =    -3371.89649980
```

It started from PET-MAD's structure, slightly shaken. In 10 steps F fell by 0.30 eV, E0 ended at −3371.8965 eV, and the largest force ended at 0.035 eV/Å. The relaxation took 300 min of wall time on 16 CPU cores.

Its atoms are Sr 1 to 9, Sn 10 to 36, Te 37 to 116 and Pb 117 to 125. These are the relaxed atoms nearest to the defect, and any others that moved far.

| Atom | From the defect (Å) | Offset x, y, z (Å) | Moved (Å) |
|---|---|---|---|
| Te77 | 2.82 | 1.88 2.10 0.00 | 0.14 |
| Te42 | 3.05 | −2.13 −2.19 0.01 | 0.17 |
| Te68 | 3.31 | 2.32 −2.35 −0.02 | 0.11 |
| Sn11 | 3.34 | −0.10 −0.05 3.34 | 0.07 |
| Te51 | 3.42 | −2.55 2.28 −0.01 | 0.06 |
| Sr2 | 3.86 | −0.12 −0.02 −3.86 | 0.12 |
| Te83 | 4.17 | 2.12 2.20 −2.83 | 0.06 |
| Te74 | 4.21 | 2.11 −2.25 −2.87 | 0.03 |
| Te56 | 4.29 | −2.31 2.22 −2.85 | 0.03 |
| Te48 | 4.30 | −2.32 −2.24 −2.85 | 0.05 |
| Te61 | 4.37 | 0.12 4.37 −0.01 | 0.16 |
| Te79 | 4.42 | 4.42 0.03 0.01 | 0.06 |
| Te44 | 4.48 | −0.32 −4.47 0.00 | 0.08 |
| Te63 | 4.49 | 2.13 2.19 3.29 | 0.04 |

E_defect − E_perfect = −3371.8965 − (−3397.9010) = 26.004 eV.

The error bar lacks the part for the sampling of k, which wasn't measured. The error bar is √(0.000² + 0.006²), which is rounded to 0.01 eV.

Against the pure elements, E_f = 26.004 + (−25.246) = 0.76 ± 0.01 eV. It becomes 0.76 + (0.02) = 0.77 eV when fixed by the rival phases.

#### The Te interstitial, from void 75

##### Charge 0

VASP printed this energy after each step of the relaxation, in eV, and then these last iterations.

```
   1 F= -.34209084E+04 E0= -.34208172E+04  d E =-.182371E+00
   1 F= -.34213551E+04 E0= -.34212781E+04  d E =-.342136E+04
   2 F= -.34214352E+04 E0= -.34213660E+04  d E =-.342144E+04
   3 F= -.34214578E+04 E0= -.34213893E+04  d E =-.342146E+04
   4 F= -.34214722E+04 E0= -.34214046E+04  d E =-.342147E+04
   5 F= -.34214802E+04 E0= -.34214148E+04  d E =-.342148E+04
   6 F= -.34214994E+04 E0= -.34214321E+04  d E =-.342150E+04
   7 F= -.34215190E+04 E0= -.34214506E+04  d E =-.342152E+04
   8 F= -.34215176E+04 E0= -.34214481E+04  d E =-.342152E+04
   9 F= -.34215399E+04 E0= -.34214719E+04  d E =-.342154E+04
  10 F= -.34215507E+04 E0= -.34214829E+04  d E =-.342155E+04
   1 F= -.34215507E+04 E0= -.34214827E+04  d E =-.136103E+00
   1 F= -.34215558E+04 E0= -.34214883E+04  d E =-.342156E+04
   2 F= -.34215600E+04 E0= -.34214935E+04  d E =-.342156E+04
   3 F= -.34215693E+04 E0= -.34215028E+04  d E =-.342157E+04
   4 F= -.34215801E+04 E0= -.34215130E+04  d E =-.342158E+04
   5 F= -.34215281E+04 E0= -.34214610E+04  d E =-.342153E+04
   6 F= -.34215881E+04 E0= -.34215211E+04  d E =-.342159E+04
   7 F= -.34215920E+04 E0= -.34215250E+04  d E =-.342159E+04
   8 F= -.34215937E+04 E0= -.34215268E+04  d E =-.342159E+04
   9 F= -.34215933E+04 E0= -.34215267E+04  d E =-.342159E+04
  10 F= -.34215955E+04 E0= -.34215287E+04  d E =-.342160E+04
  11 F= -.34215961E+04 E0= -.34215289E+04  d E =-.342160E+04
   1 F= -.34215969E+04 E0= -.34215298E+04  d E =-.134253E+00

       N       E                     dE             d eps       ncg     rms          rms(c)
...
DAV:   2    -0.342161141638E+04    0.65841E-01   -0.36438E-01  6352   0.136E+00    0.144E+00
DAV:   3    -0.342159740464E+04    0.14012E-01   -0.86213E-02  5792   0.721E-01    0.872E-01
DAV:   4    -0.342159628176E+04    0.11229E-02   -0.59627E-02  5888   0.417E-01    0.505E-01
DAV:   5    -0.342159717105E+04   -0.88930E-03   -0.15512E-02  5608   0.242E-01    0.249E-01
DAV:   6    -0.342159689148E+04    0.27958E-03   -0.37224E-03  4944   0.133E-01    0.135E-01
DAV:   7    -0.342159694651E+04   -0.55039E-04   -0.10089E-03  3936   0.592E-02
   1 F= -.34215969E+04 E0= -.34215298E+04  d E =-.134253E+00

  free  energy   TOTEN  =     -3421.59694651 eV
  energy  without entropy=    -3421.46269313  energy(sigma->0) =    -3421.52981982
```

It started from PET-MAD's structure, slightly shaken. In 24 steps F fell by 0.69 eV, E0 ended at −3421.5298 eV, and the largest force ended at 0.023 eV/Å. The last 13 of those steps, a run of their own, and the second sampling of k took 308 min of wall time on 16 CPU cores.

Its atoms are Sr 1 to 9, Sn 10 to 36, Te 37 to 118 and Pb 119 to 127. These are the relaxed atoms nearest to the defect, and any others that moved far.

| Atom | From the defect (Å) | Offset x, y, z (Å) | Moved (Å) |
|---|---|---|---|
| Te118 (the defect's) | 0.00 | 0.00 0.00 0.00 |  |
| Te101 | 2.79 | −2.79 0.00 −0.04 | 0.73 |
| Te47 | 3.02 | 3.02 0.01 0.18 | 0.63 |
| Pb121 | 3.10 | 0.31 2.76 1.37 | 0.74 |
| Pb119 | 3.10 | 0.30 −2.76 1.38 | 0.79 |
| Sn31 | 3.55 | −2.06 −0.02 −2.90 | 0.22 |
| Te52 | 3.69 | 0.33 2.26 −2.89 | 0.07 |
| Te43 | 3.69 | 0.32 −2.26 −2.90 | 0.09 |
| Sn13 | 3.85 | 2.71 −0.01 −2.73 | 0.15 |
| Te63 | 4.03 | 0.80 −0.01 3.95 | 0.14 |
| Te113 | 4.81 | −1.75 2.21 3.90 | 0.08 |
| Te104 | 4.83 | −1.77 −2.22 3.91 | 0.11 |
| Te110 | 4.91 | −1.94 4.51 0.19 | 0.15 |
| Te92 | 4.92 | −1.96 −4.51 0.19 | 0.14 |
| Pb127 | 5.18 | −4.42 2.41 1.21 | 0.31 |
| Pb125 | 5.18 | −4.44 −2.39 1.21 | 0.33 |
| Pb122 | 5.41 | 4.71 −2.39 1.14 | 0.43 |
| Pb124 | 5.44 | 4.73 2.42 1.15 | 0.43 |
| Sn18 | 6.78 | 0.09 −6.77 0.28 | 0.52 |
| Sn36 | 8.04 | −4.32 −6.77 0.33 | 0.52 |
| Sn27 | 8.24 | 4.67 −6.78 0.31 | 0.56 |

E_defect − E_perfect = −3421.5298 − (−3397.9010) = −23.629 eV.

With the second sampling of k the same atoms gave this.

```
   1 F= -.34215605E+04 E0= -.34214838E+04  d E =-.153270E+00
```

There the difference is −3421.4838 − (−3397.8383) = −23.646 eV, which is the one used, as that mesh is denser. The error bar is √(0.017² + 0.003²), which is rounded to 0.02 eV.

Against the pure elements, E_f = −23.646 − (−25.246) = 1.60 ± 0.02 eV. It becomes 1.60 − (0.02) = 1.58 eV when fixed by the rival phases.

#### The Te-on-Sn antisite, on site Sn6

##### Charge 0

VASP printed this energy after each step of the relaxation, in eV, and then these last iterations.

```
   1 F= -.33976776E+04 E0= -.33976001E+04  d E =-.154894E+00
   1 F= -.33978912E+04 E0= -.33978320E+04  d E =-.339789E+04
   2 F= -.33979491E+04 E0= -.33979050E+04  d E =-.339795E+04
   3 F= -.33979559E+04 E0= -.33979124E+04  d E =-.339796E+04
   4 F= -.33979693E+04 E0= -.33979251E+04  d E =-.339797E+04
   5 F= -.33979713E+04 E0= -.33979280E+04  d E =-.339797E+04
   6 F= -.33979814E+04 E0= -.33979389E+04  d E =-.339798E+04
   7 F= -.33979879E+04 E0= -.33979449E+04  d E =-.339799E+04
   8 F= -.33979941E+04 E0= -.33979511E+04  d E =-.339799E+04
   9 F= -.33979955E+04 E0= -.33979522E+04  d E =-.339800E+04
  10 F= -.33979977E+04 E0= -.33979535E+04  d E =-.339800E+04
  11 F= -.33980006E+04 E0= -.33979553E+04  d E =-.339800E+04
  12 F= -.33979987E+04 E0= -.33979541E+04  d E =-.339800E+04
  13 F= -.33980025E+04 E0= -.33979595E+04  d E =-.339800E+04
  14 F= -.33980077E+04 E0= -.33979657E+04  d E =-.339801E+04
  15 F= -.33979989E+04 E0= -.33979566E+04  d E =-.339800E+04
  16 F= -.33980065E+04 E0= -.33979635E+04  d E =-.339801E+04
  17 F= -.33978801E+04 E0= -.33978311E+04  d E =-.339788E+04
  18 F= -.33980088E+04 E0= -.33979643E+04  d E =-.339801E+04
   1 F= -.33980109E+04 E0= -.33979671E+04  d E =-.876601E-01

       N       E                     dE             d eps       ncg     rms          rms(c)
...
DAV:   3    -0.339800382191E+04    0.18078E+00   -0.59832E-01  5496   0.160E+00    0.183E+00
DAV:   4    -0.339800924852E+04   -0.54266E-02   -0.24479E-01  5952   0.820E-01    0.101E+00
DAV:   5    -0.339801097193E+04   -0.17234E-02   -0.67408E-02  5768   0.434E-01    0.592E-01
DAV:   6    -0.339801139447E+04   -0.42254E-03   -0.13870E-02  5416   0.164E-01    0.317E-01
DAV:   7    -0.339801113386E+04    0.26061E-03   -0.20514E-03  4776   0.923E-02    0.184E-01
DAV:   8    -0.339801092039E+04    0.21347E-03   -0.19122E-03  4456   0.914E-02
   1 F= -.33980109E+04 E0= -.33979671E+04  d E =-.876601E-01

  free  energy   TOTEN  =     -3398.01092039 eV
  energy  without entropy=    -3397.92326026  energy(sigma->0) =    -3397.96709033
```

It started from PET-MAD's structure, slightly shaken. In 20 steps F fell by 0.33 eV, E0 ended at −3397.9671 eV, and the largest force ended at 0.024 eV/Å. The relaxation took 300 min of wall time on 16 CPU cores.

Its atoms are Sr 1 to 9, Sn 10 to 35, Te 36 to 117 and Pb 118 to 126. These are the relaxed atoms nearest to the defect, and any others that moved far.

| Atom | From the defect (Å) | Offset x, y, z (Å) | Moved (Å) |
|---|---|---|---|
| Te36 (the defect's) | 0.00 | 0.00 0.00 0.00 | 0.14 |
| Te56 | 2.82 | −0.13 0.14 2.81 | 0.10 |
| Te79 | 3.09 | 2.21 −2.16 −0.10 | 0.05 |
| Te52 | 3.18 | −2.33 −2.16 −0.10 | 0.07 |
| Te58 | 3.27 | −0.08 0.18 −3.26 | 0.08 |
| Te88 | 3.29 | 2.19 2.45 −0.04 | 0.08 |
| Te61 | 3.38 | −2.33 2.45 −0.03 | 0.09 |
| Sn26 | 4.43 | 1.92 2.50 3.11 | 0.40 |
| Sn13 | 4.45 | −0.05 −4.45 −0.05 | 0.06 |
| Sn23 | 4.46 | 4.46 0.10 −0.04 | 0.04 |
| Sn25 | 4.49 | 2.15 −2.18 −3.27 | 0.08 |
| Sn32 | 4.53 | −4.53 0.10 −0.04 | 0.04 |
| Sn16 | 4.55 | −2.33 −2.18 −3.25 | 0.06 |
| Sn20 | 4.60 | 2.14 2.35 −3.33 | 0.14 |

E_defect − E_perfect = −3397.9671 − (−3397.9010) = −0.066 eV.

The error bar lacks the part for the sampling of k, which wasn't measured. The error bar is √(0.000² + 0.003²), which is rounded to 0.01 eV.

Against the pure elements, E_f = −0.066 + (−24.336) − (−25.246) = 0.84 ± 0.01 eV. It becomes 0.84 + (−0.55) − (0.02) = 0.28 eV when fixed by the rival phases.

#### The Te-on-Pb antisite, on site Pb1

##### Charge 0

VASP printed this energy after each step of the relaxation, in eV, and then these last iterations.

```
   1 F= -.33655688E+04 E0= -.33654952E+04  d E =-.147352E+00
   1 F= -.33657974E+04 E0= -.33657359E+04  d E =-.336580E+04
   2 F= -.33658423E+04 E0= -.33657831E+04  d E =-.336584E+04
   3 F= -.33658497E+04 E0= -.33657912E+04  d E =-.336585E+04
   4 F= -.33658540E+04 E0= -.33657959E+04  d E =-.336585E+04
   5 F= -.33658562E+04 E0= -.33657985E+04  d E =-.336586E+04
   6 F= -.33658579E+04 E0= -.33658005E+04  d E =-.336586E+04
   7 F= -.33658612E+04 E0= -.33658037E+04  d E =-.336586E+04
   8 F= -.33658605E+04 E0= -.33658029E+04  d E =-.336586E+04
   9 F= -.33658166E+04 E0= -.33657592E+04  d E =-.336582E+04
  10 F= -.33658641E+04 E0= -.33658067E+04  d E =-.336586E+04
  11 F= -.33658616E+04 E0= -.33658056E+04  d E =-.336586E+04
  12 F= -.33658711E+04 E0= -.33658146E+04  d E =-.336587E+04
  13 F= -.33658733E+04 E0= -.33658165E+04  d E =-.336587E+04
  14 F= -.33658548E+04 E0= -.33657971E+04  d E =-.336585E+04
  15 F= -.33658633E+04 E0= -.33658058E+04  d E =-.336586E+04
  16 F= -.33658385E+04 E0= -.33657817E+04  d E =-.336584E+04
  17 F= -.33658452E+04 E0= -.33657886E+04  d E =-.336585E+04
  18 F= -.33657095E+04 E0= -.33656524E+04  d E =-.336571E+04
  19 F= -.33658737E+04 E0= -.33658174E+04  d E =-.336587E+04
   1 F= -.33658777E+04 E0= -.33658217E+04  d E =-.111959E+00

       N       E                     dE             d eps       ncg     rms          rms(c)
...
DAV:   3    -0.336587722211E+04    0.30613E-01   -0.25086E-01  5664   0.919E-01    0.128E+00
DAV:   4    -0.336587639790E+04    0.82421E-03   -0.12631E-01  5888   0.525E-01    0.787E-01
DAV:   5    -0.336587728580E+04   -0.88790E-03   -0.28732E-02  5880   0.300E-01    0.338E-01
DAV:   6    -0.336587799051E+04   -0.70470E-03   -0.74447E-03  5464   0.113E-01    0.220E-01
DAV:   7    -0.336587771900E+04    0.27151E-03   -0.16979E-03  4488   0.782E-02    0.146E-01
DAV:   8    -0.336587765787E+04    0.61128E-04   -0.67129E-04  3336   0.402E-02
   1 F= -.33658777E+04 E0= -.33658217E+04  d E =-.111959E+00

  free  energy   TOTEN  =     -3365.87765787 eV
  energy  without entropy=    -3365.76569889  energy(sigma->0) =    -3365.82167838
```

It started from PET-MAD's structure, slightly shaken. In 21 steps F fell by 0.31 eV, E0 ended at −3365.8217 eV, and the largest force ended at 0.042 eV/Å. The relaxation and the second sampling of k took 226 min of wall time on 16 CPU cores.

Its atoms are Sr 1 to 9, Sn 10 to 36, Te 37 to 118 and Pb 119 to 126. These are the relaxed atoms nearest to the defect, and any others that moved far.

| Atom | From the defect (Å) | Offset x, y, z (Å) | Moved (Å) |
|---|---|---|---|
| Te64 (the defect's) | 0.00 | 0.00 0.00 0.00 | 0.60 |
| Te102 | 2.82 | −1.83 2.14 −0.19 | 0.17 |
| Te93 | 2.84 | −1.86 −2.15 −0.16 | 0.17 |
| Te38 | 3.34 | 2.49 −2.23 −0.16 | 0.06 |
| Te47 | 3.34 | 2.49 2.23 −0.17 | 0.05 |
| Te43 | 3.43 | 0.43 0.02 −3.40 | 0.26 |
| Te105 | 3.85 | −1.55 −0.04 3.53 | 0.09 |
| Te63 | 4.19 | 0.87 2.17 3.47 | 0.06 |
| Te54 | 4.19 | 0.62 −2.32 3.44 | 0.05 |
| Sn28 | 4.31 | −1.85 −2.26 −3.17 | 0.11 |
| Sn31 | 4.32 | −1.83 2.26 −3.19 | 0.13 |
| Te50 | 4.49 | 2.85 0.00 3.47 | 0.03 |
| Pb124 | 4.51 | −4.45 0.04 0.74 | 0.14 |
| Pb121 | 4.53 | 4.48 0.03 0.67 | 0.08 |
| Sn18 | 4.55 | 0.11 −4.55 0.02 | 0.38 |

E_defect − E_perfect = −3365.8217 − (−3397.9010) = 32.079 eV.

With the second sampling of k the same atoms gave this.

```
   1 F= -.33658145E+04 E0= -.33657466E+04  d E =-.135864E+00
```

There the difference is −3365.7466 − (−3397.8383) = 32.092 eV, which is the one used, as that mesh is denser. The error bar is √(0.012² + 0.006²), which is rounded to 0.02 eV.

Against the pure elements, E_f = 32.092 + (−55.900) − (−25.246) = 1.44 ± 0.02 eV. It becomes 1.44 + (−0.96) − (0.02) = 0.46 eV when fixed by the rival phases.

### All the formation energies

| Defect | fixed by the rival phases (eV) | Error bar (eV) |
|---|---|---|
| Sr vacancy | 0.82 | 0.01 |
| Sr interstitial | 1.94 | 0.01 |
| Sr-on-Sn antisite | −0.13 | 0.03 |
| Sr-on-Pb antisite | 0.02 | 0.01 |
| Sn vacancy | 0.44 | 0.01 |
| Sn interstitial | 0.99 | 0.07 |
| Sn-on-Sr antisite | 0.30 | 0.02 |
| Sn-on-Pb antisite | −0.02 | 0.01 |
| Sn-on-Te antisite | 0.21 | 0.01 |
| Pb vacancy | 0.55 | 0.01 |
| Pb interstitial | 1.46 | 0.90 |
| Pb-on-Sr antisite | 0.21 | 0.01 |
| Pb-on-Sn antisite | −0.07 | 0.01 |
| Pb-on-Te antisite | 0.41 | 0.01 |
| Te vacancy | 0.77 | 0.01 |
| Te interstitial | 1.58 | 0.02 |
| Te-on-Sn antisite | 0.28 | 0.01 |
| Te-on-Pb antisite | 0.46 | 0.02 |

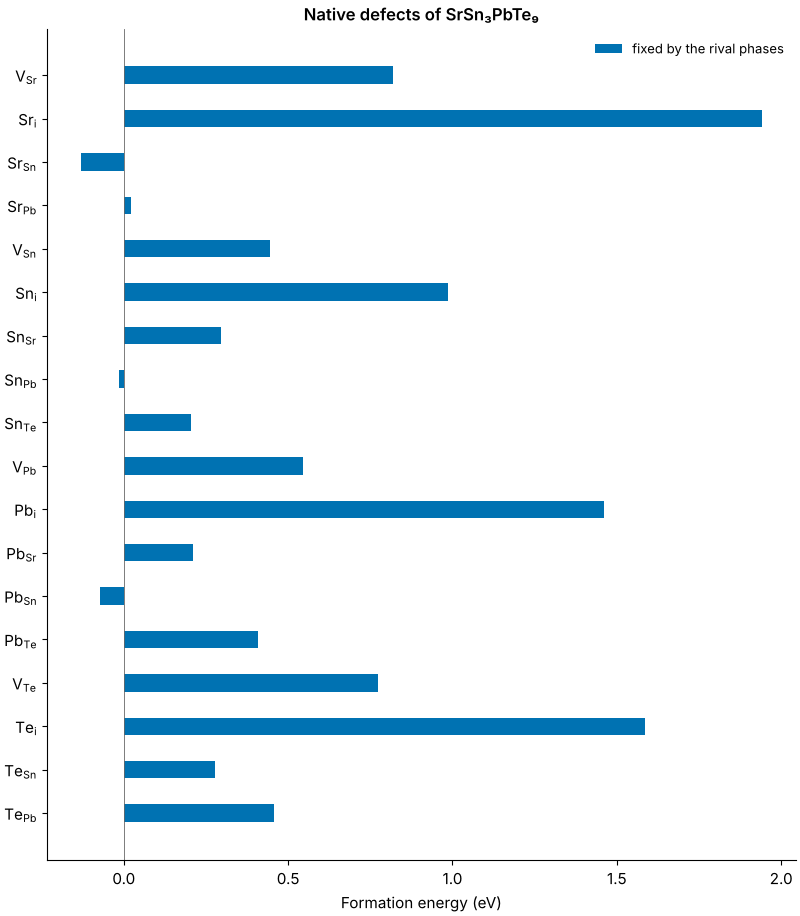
Each defect's formation energy at the chemical potentials that the neighbouring phases fix. V is a vacancy. A subscript i marks an interstitial. A pair of elements is an atom of the first on a site of the second.

### Disorder that keeps the composition

A set of defects that keeps the composition has an energy that depends on no chemical potential. Its members are far apart. In its error bar their changes with k add with their signs.

| Set | Defects | Their E_f against the pure elements (eV) | Sum (eV) | For each defect (eV) |
|---|---|---|---|---|
| Sn–Pb exchange | Sn-on-Pb antisite, Pb-on-Sn antisite | (0.40) + (−0.49) | −0.09 ± 0.02 | −0.04 |
| Sr–Sn exchange | Sr-on-Sn antisite, Sn-on-Sr antisite | (−3.64) + (3.80) | 0.17 ± 0.04 | 0.08 |
| Sr–Pb exchange | Sr-on-Pb antisite, Pb-on-Sr antisite | (−3.08) + (3.31) | 0.23 ± 0.02 | 0.12 |
| Sn–Te exchange | Sn-on-Te antisite, Te-on-Sn antisite | (−0.36) + (0.84) | 0.48 ± 0.01 | 0.24 |
| Pb–Te exchange | Pb-on-Te antisite, Te-on-Pb antisite | (−0.57) + (1.44) | 0.87 ± 0.02 | 0.43 |
| Schottky set | Pb vacancy, 3 × Sn vacancy, Sr vacancy, 9 × Te vacancy | (1.51) + 3 × (1.00) + (4.88) + 9 × (0.76), with 14 atoms returned to the crystal at −0.467 each | 9.66 ± 0.07 | 0.69 |
| Sn Frenkel pair | Sn vacancy, Sn interstitial | (1.00) + (0.44) | 1.43 ± 0.08 | 0.72 |
| Pb Frenkel pair | Pb vacancy, Pb interstitial | (1.51) + (0.50) | 2.01 ± 0.90 | 1.00 |
| Te Frenkel pair | Te vacancy, Te interstitial | (0.76) + (1.60) | 2.36 ± 0.02 | 1.18 |
| Sr Frenkel pair | Sr vacancy, Sr interstitial | (4.88) + (−2.12) | 2.76 ± 0.01 | 1.38 |

### Limits

The supercell has 126 atoms, and no larger one was tried. Each kind was calculated on one site, from one start. Clusters and impurities are left out, so the cheapest defect is only that among defects of single atoms. The crystal has covalent Te–Te bonds, so a defect of a whole bonded group, which wasn't tried, could be cheaper. In 2 of the states that count the energy had nearly stopped falling, but a force of over 0.1 eV/Å was left. The error bars cover the k-points, and the unfinished relaxation, and leave out the cell's size, the functional and any lower minimum that no start found.
